# Simulated properties of In2Ni3Si3, polymorph S21

The nominal charges in In2Ni3Si3 are In +3, Ni +2 and Si -4. A structure search gave the polymorphs and their orderings their names. “The learned potential” is the interatomic potential of that search. Our DFT code, like VASP, is a plane-wave DFT code. These logs supplement a report on the compound, whose other calculations supply the inputs that aren't derived here.

S21, an ordered state, as partly relaxed in r²SCAN+rVV10 with no U, in fractional coordinates:
P1; a 3.751, b 4.759, c 54.163, α 88.6, β 88.3, γ 89.9
In 0.421 0.082 0.252
In 0.915 0.624 0.267
In 0.518 0.581 0.020
In 0.671 0.299 0.483
In 0.841 0.776 0.446
In 0.007 0.233 0.055
In 0.500 0.776 0.073
In 0.346 0.250 0.428
In 0.139 0.318 0.734
In 0.633 0.861 0.748
In 0.186 0.813 0.500
In 0.025 0.032 0.000
In 0.046 0.796 0.944
In 0.718 0.469 0.538
In 0.218 0.004 0.554
In 0.537 0.376 0.966
Si 0.381 0.552 0.342
Si 0.955 0.149 0.176
Si 0.444 0.684 0.200
Si 0.892 0.024 0.318
Si 0.401 0.313 0.297
Si 0.935 0.397 0.221
Si 0.968 0.690 0.148
Si 0.368 0.016 0.371
Si 0.857 0.534 0.394
Si 0.478 0.159 0.124
Si 0.987 0.442 0.103
Si 0.555 0.165 0.920
Si 0.098 0.792 0.824
Si 0.672 0.386 0.658
Si 0.162 0.921 0.682
Si 0.610 0.257 0.800
Si 0.119 0.545 0.779
Si 0.653 0.634 0.703
Si 0.685 0.927 0.630
Si 0.086 0.259 0.852
Si 0.575 0.776 0.876
Si 0.196 0.395 0.606
Si 0.705 0.680 0.585
Si 0.065 0.483 0.899
Ni 0.893 0.516 0.315
Ni 0.442 0.192 0.204
Ni 0.875 0.786 0.355
Ni 0.876 0.285 0.356
Ni 0.936 0.877 0.219
Ni 0.400 0.831 0.299
Ni 0.479 0.646 0.121
Ni 0.856 0.042 0.396
Ni 0.461 0.921 0.162
Ni 0.462 0.421 0.163
Ni 0.350 0.746 0.411
Ni 0.986 0.960 0.107
Ni 0.612 0.749 0.796
Ni 0.160 0.429 0.686
Ni 0.592 0.020 0.838
Ni 0.592 0.521 0.838
Ni 0.653 0.114 0.701
Ni 0.118 0.064 0.781
Ni 0.198 0.884 0.602
Ni 0.574 0.283 0.879
Ni 0.179 0.157 0.644
Ni 0.177 0.657 0.644
Ni 0.066 0.968 0.897
Ni 0.704 0.199 0.588
In has 0 to 3 Si at 2.71–3.43 Å (uncounted ones from 3.40); Ni has 3 to 7 Si at 2.26–2.69 Å (uncounted ones from 2.78); Si–Si contacts of 2.56–2.57 Å; In–Ni contacts of 2.51 Å.
By those neighbours, the In polyhedra share corners and edges with one another and form isolated groups and chains; the Ni polyhedra share corners, edges and faces with one another and form sheets. All the bonds between cations and anions together form isolated groups and sheets.

A calculation below may use another cell or other axes, or relax the structure again.

## Magnetism of In2Ni3Si3, polymorph S21

These runs look for the magnetic ground state. They fix a Hubbard U, try several fillings of the open shells, and go on to compare spin orders where there are any to compare.

Starting structure, polymorph S21, from a relaxation in r²SCAN+rVV10 that didn't meet its tolerances
atoms  volume (Å³ an atom)
64     15.095

Our DFT code, linear response in r²SCAN+U, polymorph S21, in a first state, with U in = Ni 4.0 eV, cell repeated 1×1×1
Crystal: 64 atoms, lattice volume = 966.076 Å³
Ni (atom 24 and its equivalents): n₀ = 9.0122, χ₀ = -0.3043 eV⁻¹, χ = -0.0711 eV⁻¹, U = 10.776 eV
Ni (atom 25 and its equivalents): n₀ = 9.0123, χ₀ = -0.2975 eV⁻¹, χ = -0.0709 eV⁻¹, U = 10.727 eV
Ni (atom 26 and its equivalents): n₀ = 9.0153, χ₀ = -0.2966 eV⁻¹, χ = -0.0713 eV⁻¹, U = 10.656 eV
Ni (atom 27 and its equivalents): n₀ = 8.9996, χ₀ = -0.3416 eV⁻¹, χ = -0.0755 eV⁻¹, U = 10.323 eV
Ni (atom 28 and its equivalents): n₀ = 9.0546, χ₀ = -0.3030 eV⁻¹, χ = -0.0725 eV⁻¹, U = 10.483 eV
Ni (atom 29 and its equivalents): n₀ = 9.0558, χ₀ = -0.3063 eV⁻¹, χ = -0.0726 eV⁻¹, U = 10.514 eV
Ni (atom 30 and its equivalents): n₀ = 9.0139, χ₀ = -0.3018 eV⁻¹, χ = -0.0713 eV⁻¹, U = 10.716 eV
Ni (atom 31 and its equivalents): n₀ = 9.0361, χ₀ = -0.3519 eV⁻¹, χ = -0.0767 eV⁻¹, U = 10.203 eV
(the other sites' lines are left out, though they count in each element's mean)

Our DFT code, linear response in r²SCAN+U, polymorph S21, in the lowest state of the search below, with U in = Ni 10.53 eV, cell repeated 1×1×1
Crystal: 64 atoms, lattice volume = 966.076 Å³
Ni (atom 24 and its equivalents): n₀ = 9.2030, χ₀ = -0.1903 eV⁻¹, χ = -0.0567 eV⁻¹, U = 12.372 eV
Ni (atom 25 and its equivalents): n₀ = 9.2021, χ₀ = -0.2016 eV⁻¹, χ = -0.0574 eV⁻¹, U = 12.486 eV
Ni (atom 26 and its equivalents): n₀ = 9.1813, χ₀ = -0.1838 eV⁻¹, χ = -0.0573 eV⁻¹, U = 12.017 eV
Ni (atom 27 and its equivalents): n₀ = 8.7063, χ₀ = -0.0777 eV⁻¹, χ = -0.0387 eV⁻¹, U = 12.961 eV
Ni (atom 28 and its equivalents): n₀ = 8.7401, χ₀ = -0.0700 eV⁻¹, χ = -0.0362 eV⁻¹, U = 13.368 eV
Ni (atom 29 and its equivalents): n₀ = 8.7422, χ₀ = -0.0694 eV⁻¹, χ = -0.0359 eV⁻¹, U = 13.434 eV
Ni (atom 30 and its equivalents): n₀ = 9.2023, χ₀ = -0.1957 eV⁻¹, χ = -0.0571 eV⁻¹, U = 12.432 eV
Ni (atom 31 and its equivalents): n₀ = 9.2341, χ₀ = -0.1899 eV⁻¹, χ = -0.0576 eV⁻¹, U = 12.095 eV
(the other sites' lines are left out, though they count in each element's mean)



Occupation-matrix control in r²SCAN+U, polymorph S21, Ni with 8 electrons on sixteen of the cell's many Ni ions, over which the whole cell's energy is shared, while the others start as they last ended: 11 of 12 starts converged (the shell has 10 high-spin fillings), and the lowest 10 are listed
start                               above lowest (eV an ion)  gap (eV)  moments (μB)
↑ z2 xz yz x2-y2 xy, ↓ yz x2-y2 xy  0.0000                    0.00      Ni |m| 0.00 to 0.97
↑ z2 xz yz x2-y2 xy, ↓ z2 x2-y2 xy  0.0467                    0.00      Ni |m| 0.00 to 0.95
↑ z2 yz x2-y2 xy, ↓ z2 yz x2-y2 xy  0.0494                    0.00      Ni |m| 0.00 to 0.96
↑ z2 xz yz x2-y2 xy, ↓ z2 yz x2-y2  0.0655                    0.00      Ni |m| 0.00 to 0.95
↑ z2 xz yz x2-y2 xy, ↓ z2 xz x2-y2  0.0655                    0.00      Ni |m| 0.00 to 0.95
↑ z2 xz yz x2-y2 xy, ↓ z2 xz xy     0.0953                    0.00      Si |m| 0.00 to 0.14 Ni |m| 0.03 to 0.95
↑ z2 xz yz x2-y2, ↓ z2 xz yz x2-y2  0.0993                    0.00      Ni |m| 0.00 to 0.95
↑ z2 xz yz x2-y2 xy, ↓ xz yz x2-y2  0.1106                    0.00      Si |m| 0.00 to 0.14 Ni |m| 0.77 to 0.94
↑ z2 xz yz x2-y2 xy, ↓ z2 xz yz     0.1120                    0.00      Si |m| 0.00 to 0.14 Ni |m| 0.76 to 0.94
↑ z2 xz yz x2-y2 xy, ↓ z2 yz xy     0.1123                    0.00      Si |m| 0.00 to 0.15 Ni |m| 0.75 to 0.93

Occupation-matrix control in r²SCAN+U, polymorph S21, Ni with 9 electrons on eight of the cell's many Ni ions, over which the whole cell's energy is shared, while the others start as they last ended: 5 of 5 starts converged, and the lowest 5 end within 1 meV an ion of each other
above lowest (eV an ion)  gap (eV)  moments (μB)
0.0000                    0.00      Ni |m| 0.00 to 0.95

Our DFT code, U-ramping in r²SCAN+U, polymorph S21 (some columns)
ramp step   1: up U = 0.0000 eV  F+E_penalty+E_count = -245431.97874777 eV  (n_scf = 35, accepted)
ramp step   2: up U = 0.2500 eV  F+E_penalty+E_count = -245429.11347452 eV  (n_scf = 18, accepted)
ramp step   3: up U = 0.5000 eV  F+E_penalty+E_count = -245426.26537955 eV  (n_scf = 17, accepted)
ramp step   4: up U = 1.0000 eV  F+E_penalty+E_count = -245420.62061045 eV  (n_scf = 19, accepted)
ramp step   5: up U = 1.5000 eV  F+E_penalty+E_count = -245415.04419789 eV  (n_scf = 19, accepted)
ramp step   6: up U = 2.2500 eV  F+E_penalty+E_count = -245406.80716095 eV  (n_scf = 20, accepted)
ramp step   7: up U = 3.0000 eV  F+E_penalty+E_count = -245398.72233732 eV  (n_scf = 24, accepted)
ramp step   8: up U = 3.7500 eV  F+E_penalty+E_count = -245390.78864340 eV  (n_scf = 25, accepted)
ramp step   9: up U = 4.5000 eV  F+E_penalty+E_count = -245383.00492048 eV  (n_scf = 24, accepted)
ramp step  10: up U = 5.2500 eV  F+E_penalty+E_count = -245375.36995661 eV  (n_scf = 23, accepted)
ramp step  11: up U = 6.0000 eV  F+E_penalty+E_count = -245367.88249413 eV  (n_scf = 23, accepted)
ramp step  12: up U = 6.7500 eV  F+E_penalty+E_count = -245360.54122510 eV  (n_scf = 23, accepted)
ramp step  13: up U = 7.5000 eV  F+E_penalty+E_count = -245353.34478772 eV  (n_scf = 23, accepted)
ramp step  14: up U = 8.2500 eV  F+E_penalty+E_count = -245346.29176727 eV  (n_scf = 23, accepted)
(the later steps, up to the full U, are left out; the next table has where the ramp ended)

The routes to the ground state at that U, polymorph S21. Each is named for its start, which the run is free to leave. The fillings tried have the nominal charge's count of electrons, or one within an electron of it. Where none of them beat the state that the search began with, an element's lowest filling is that state's
route                          E (eV)         gap (eV)  moments (μB)
lowest of all                  -245328.95675  0.0       Ni |m| 0.00 to 0.97
each element's lowest filling  -245328.94855  0.0       Ni |m| 0.00 to 0.97
Our code's search              -245325.70853  0.0       Ni |m| 0.00 to 0.00
U-ramping                      -245325.70853  0.0       Ni |m| 0.00 to 0.00

Unlike fillings after relaxation of the cell and atoms in r²SCAN+U+D4, polymorph S21. The spin orders are calculated on filling 1
state      atoms  volume (Å³ an atom)  space group  E (eV)         gap (eV)  moments (μB)
filling 1  64     16.407               P1           -245343.27773  0.0       Ni |m| 0.00 to 0.99
filling 2  64     16.167               P1           -245342.84762  0.0       Ni |m| 0.00 to 0.98

The same in HSE06+D4, polymorph S21
state      E (eV)         gap (eV)  moments (μB)
filling 1  -245042.49474  0.0       Ni |m| 0.00 to 0.91
filling 2  -245043.06623  0.0       Ni |m| 0.00 to 0.89

The primitive cell to which the supercells and wavevectors below refer, and its spins, polymorph S21
a =   3.8075   0.0006  -0.1057  (Å; length 3.809)
b =   0.0054   4.7585   0.1371  (Å; length 4.760)
c =   0.1436   2.8464  58.0356  (Å; length 58.106)
element  fractional position   moment (μB)
Ni       0.7124 0.2827 0.3600  +0.96
Ni       0.1569 0.8660 0.2192  +0.98
Ni       0.1923 0.8246 0.2982  +0.98
Ni       0.6166 0.4145 0.1592  +0.97
Ni       0.2371 0.7655 0.4147  +0.98
Ni       0.1146 0.9736 0.1002  +0.98
Ni       0.4140 0.5259 0.8414  +0.96
Ni       0.8635 0.0807 0.6995  +0.98
Ni       0.9027 0.0627 0.7793  +0.98
Ni       0.3223 0.6318 0.6410  +0.97
Ni       0.9469 0.9996 0.9004  +0.98
Ni       0.8081 0.1877 0.5823  +0.97

The order that is called the lowest from here on, polymorph S21
uduuuuuuduuu in 100/010/001
By total energy a primitive cell, a run in another supercell lies below it, because the two supercells' parallel starts differ by more than its lead over that run. That can come from their k-meshes, or from a parallel start trapped in a higher state, which would flatter its supercell's orders, so this order may not be the lowest.

The lowest order after its own relaxation in r²SCAN+U+D4, polymorph S21
state         atoms  volume (Å³ an atom)  space group  E (eV)         gap (eV)  moments (μB)
lowest order  64     16.418               P1           -245343.27923  0.0       Ni |m| 0.00 to 0.98



Our DFT code, the lowest of the runs with spin–orbit coupling, polymorph S21. Fully relativistic potentials give this energy a zero of its own.
r²SCAN+U gives a shell that isn't half full too little orbital moment, in an f shell by several times, so its orbital and total moments here are unreliable
Magnetization: |M| = 0.9754 μB,  M = (+0.7274, -0.1973, -0.6191) μB
E sigma→0 (E₀):  -245125.614337 eV
--- Hubbard shell moments (per corrected site; Tr N in electrons; μ in μ_B) ---
  shell 0 (Ni): Tr N=9.1926  μ_S=(+0.0000, +0.0000, -0.0000)  μ_L=(+0.0000, +0.0001, +0.0001)  μ=(+0.0000, +0.0001, +0.0001)
  shell 1 (Ni): Tr N=9.1863  μ_S=(+0.0117, -0.0031, -0.0100)  μ_L=(+0.0010, -0.0003, -0.0000)  μ=(+0.0127, -0.0034, -0.0100)
  shell 2 (Ni): Tr N=9.1718  μ_S=(+0.0027, -0.0007, -0.0023)  μ_L=(+0.0002, -0.0000, +0.0000)  μ=(+0.0029, -0.0008, -0.0023)
  shell 3 (Ni): Tr N=9.1906  μ_S=(+0.0086, -0.0022, -0.0075)  μ_L=(+0.0009, -0.0000, -0.0006)  μ=(+0.0094, -0.0023, -0.0081)
  shell 4 (Ni): Tr N=9.2606  μ_S=(+0.0283, -0.0078, -0.0244)  μ_L=(+0.0017, -0.0006, -0.0027)  μ=(+0.0300, -0.0084, -0.0271)
  (the other shells' lines are left out)

On the structure relaxed in HSE06+D4, polymorph S21 (64 atoms, P1, 14.864 Å³ an atom). The gaps are between the points of a coarse k-mesh, and so are upper limits
method and order        E (eV)         gap (eV)  net moment (μB)  moments (μB)
HSE06+D4, lowest order  -245049.08289  0.0       1.11             Ni |m| 0.00 to 0.24
runs in which some moments turned over or changed size, to under a third, and which so ended in another state than they started in: that relaxation

Our DFT code, HSE06+D4, polymorph S21: the lowest order once more, with slower mixing, since none of the final hybrid runs ended in it. It is on the structure that r²SCAN+U+D4 relaxed, at 500 eV and on a 3×3×1 k-mesh
Crystal: 64 atoms, lattice volume = 1050.764 Å³
Magnetization: 2.2222 μB (369.1111 up, 366.8889 down)
Absolute magnetization: 5.8480 μB (∫|ρ↑−ρ↓|, with the PAW one-centre terms)
E sigma→0 (E₀):  -245042.351589 eV
gap on that mesh (eV): 0.000
element  moment in r²SCAN+U (μB)  in HSE06 (μB)
Ni       +0.96                    +0.39
Ni       -0.97                    +0.05
Ni       +0.98                    +0.84
Ni       +0.97                    +0.01
Ni       +0.98                    +0.11
Ni       +0.98                    -0.06
Ni       +0.96                    -0.01
Ni       +0.97                    +0.06
Ni       -0.98                    -0.87
Ni       +0.97                    +0.09
Ni       +0.98                    +0.02
Ni       +0.97                    +0.20
runs in which some moments turned over or changed size, to under a third, and which so ended in another state than they started in: this one

### Limits

An order is the lowest only among the collinear ones that were tried, and on the one state of the open shells that they started from. Any temperature is for classical spins with fitted couplings. For an open f shell that isn't half filled, those leave out the shell's large anisotropy, and the temperature is no prediction.

## Thermal expansion and heat capacity of polymorph S21

The phonons here are calculated in the learned interatomic potential that was used for the structure search.

A harmonic crystal doesn't expand. A real one does because its frequencies change with strain, so that straining it can lower the phonons' free energy at the cost of some elastic energy. Two routes are taken. The first expands to first order about the static structure, which gives every direction. The second finds the least of the free energy over several volumes, which also gives the bulk modulus against temperature, but it keeps the static shape of the cell at each volume. Neither includes the change of frequency that the phonons' own amplitudes bring.

### Polymorph S21

The structure (P1, 64 atoms) was taken from DFT and relaxed again in the learned potential, since phonons need a structure at rest in the forces that are used. Its volume went from 15.095 to 15.121 Å³ per atom, a change of 0.2%, and the furthest that an atom moved within the cell was 0.081 Å. The conventional cell is then a = 3.753, b = 4.764 and c = 54.153 Å, with α = 89.0°, β = 88.2° and γ = 89.9°.

The force constants come from moving each of the 64 atoms of the primitive cell by ±0.02 Å along three axes, in a supercell of 3584 atoms whose shortest repeat is 32.4 Å. On a mesh of 16×14×2 wave vectors, which avoids Γ, the frequencies reach 13.23 THz and average 6.06 THz. As interpolated, the lowest is imaginary, at 0.55i THz, and the 0.07% of the modes that are imaginary or under 0.1 THz are left out of every sum.



The mesh's modes are spread as follows, per atom of the crystal. Each mode is divided among the elements by their shares of its kinetic energy.

| Frequency (THz) | All | Si | Ni | In |
| --- | --- | --- | --- | --- |
| 0.00 to 0.44 | 0.0029 | 0.0001 | 0.0003 | 0.0025 |
| 0.44 to 0.88 | 0.0446 | 0.0010 | 0.0017 | 0.0419 |
| 0.88 to 1.32 | 0.0630 | 0.0023 | 0.0043 | 0.0564 |
| 1.32 to 1.76 | 0.1013 | 0.0045 | 0.0128 | 0.0840 |
| 1.76 to 2.21 | 0.1415 | 0.0095 | 0.0307 | 0.1012 |
| 2.21 to 2.65 | 0.1341 | 0.0128 | 0.0456 | 0.0757 |
| 2.65 to 3.09 | 0.1461 | 0.0149 | 0.0480 | 0.0832 |
| 3.09 to 3.53 | 0.1721 | 0.0190 | 0.0677 | 0.0853 |
| 3.53 to 3.97 | 0.2151 | 0.0216 | 0.1012 | 0.0923 |
| 3.97 to 4.41 | 0.1663 | 0.0194 | 0.0894 | 0.0575 |
| 4.41 to 4.85 | 0.1244 | 0.0177 | 0.0770 | 0.0297 |
| 4.85 to 5.29 | 0.0961 | 0.0221 | 0.0655 | 0.0085 |
| 5.29 to 5.73 | 0.1010 | 0.0303 | 0.0630 | 0.0078 |
| 5.73 to 6.17 | 0.1212 | 0.0425 | 0.0738 | 0.0050 |
| 6.17 to 6.62 | 0.1083 | 0.0430 | 0.0615 | 0.0038 |
| 6.62 to 7.06 | 0.1113 | 0.0521 | 0.0560 | 0.0031 |
| 7.06 to 7.50 | 0.1349 | 0.0732 | 0.0583 | 0.0035 |
| 7.50 to 7.94 | 0.0974 | 0.0533 | 0.0421 | 0.0020 |
| 7.94 to 8.38 | 0.0895 | 0.0525 | 0.0360 | 0.0010 |
| 8.38 to 8.82 | 0.1078 | 0.0727 | 0.0340 | 0.0012 |
| 8.82 to 9.26 | 0.0887 | 0.0636 | 0.0244 | 0.0008 |
| 9.26 to 9.70 | 0.0869 | 0.0664 | 0.0202 | 0.0004 |
| 9.70 to 10.14 | 0.0844 | 0.0647 | 0.0194 | 0.0003 |
| 10.14 to 10.59 | 0.0978 | 0.0750 | 0.0225 | 0.0003 |
| 10.59 to 11.03 | 0.0896 | 0.0708 | 0.0185 | 0.0002 |
| 11.03 to 11.47 | 0.1415 | 0.1181 | 0.0228 | 0.0006 |
| 11.47 to 11.91 | 0.0131 | 0.0100 | 0.0031 | 0.0000 |
| 11.91 to 12.35 | 0.0533 | 0.0432 | 0.0101 | 0.0000 |
| 12.35 to 12.79 | 0.0488 | 0.0400 | 0.0088 | 0.0000 |
| 12.79 to 13.23 | 0.0151 | 0.0087 | 0.0064 | 0.0000 |

#### Heat capacity and entropy

With x = hν/kT, a mode adds k·x²eˣ/(eˣ − 1)² to the heat capacity, k[x/(eˣ − 1) − ln(1 − e⁻ˣ)] to the entropy, and hν/2 + kT ln(1 − e⁻ˣ) to the free energy. These are averaged over the mesh, and given per atom. The mean square frequency is 47.28 THz², which corresponds to a Debye temperature of (h/k)·√(5⟨ν²⟩/3) = 426 K.

| T (K) | Free energy (meV) | Energy (meV) | Entropy (k) | Cv (k) | Cv (J/(g K)) |
| --- | --- | --- | --- | --- | --- |
| 0 | 37.61 | 37.61 | 0.0000 | 0.0000 | 0.0000 |
| 30 | 37.47 | 37.92 | 0.1741 | 0.3551 | 0.0482 |
| 40 | 37.27 | 38.32 | 0.3051 | 0.5668 | 0.0769 |
| 50 | 36.94 | 38.90 | 0.4543 | 0.7771 | 0.1055 |
| 75 | 35.53 | 41.10 | 0.8622 | 1.2533 | 0.1701 |
| 100 | 33.22 | 44.23 | 1.2779 | 1.6405 | 0.2227 |
| 125 | 30.03 | 48.10 | 1.6776 | 1.9387 | 0.2632 |
| 150 | 26.01 | 52.53 | 2.0518 | 2.1624 | 0.2936 |
| 200 | 15.70 | 62.54 | 2.7179 | 2.4543 | 0.3332 |
| 250 | 2.73 | 73.51 | 3.2853 | 2.6228 | 0.3561 |
| 300 | −12.50 | 85.05 | 3.7733 | 2.7259 | 0.3700 |
| 350 | −29.69 | 96.95 | 4.1989 | 2.7926 | 0.3791 |
| 400 | −48.61 | 109.08 | 4.5749 | 2.8378 | 0.3852 |
| 450 | −69.06 | 121.38 | 4.9111 | 2.8698 | 0.3896 |
| 500 | −90.89 | 133.80 | 5.2147 | 2.8932 | 0.3928 |
| 600 | −138.17 | 158.88 | 5.7452 | 2.9243 | 0.3970 |
| 700 | −189.68 | 184.17 | 6.1976 | 2.9435 | 0.3996 |
| 800 | −244.82 | 209.59 | 6.5915 | 2.9560 | 0.4013 |
| 900 | −303.15 | 235.10 | 6.9402 | 2.9647 | 0.4025 |
| 1000 | −364.33 | 260.68 | 7.2529 | 2.9710 | 0.4033 |

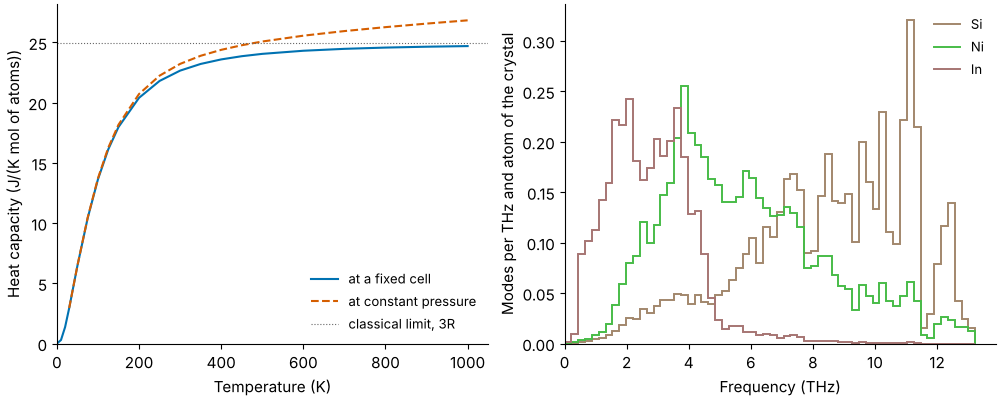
The lattice's heat capacity in S21 (left), and the density of the phonons from which it comes, divided among the elements by their shares of each mode's kinetic energy (right).

#### Stiffness

The cell was strained by ±0.6% in each of the six Voigt directions, with shears as engineering strains, and its atoms were relaxed each time. x, y and z are the Cartesian axes in which the conventional cell's unit vectors are a = (1.000, 0.000, 0.000), b = (0.001, 1.000, −0.003), c = (0.031, 0.021, 0.999). Stresses are in GPa, and positive in tension.

| Strain | xx | yy | zz | yz | xz | xy | Energy (meV/atom) | Largest shift (Å) |
| --- | --- | --- | --- | --- | --- | --- | --- | --- |
| +xx | 1.133 | 0.509 | 0.371 | −0.015 | −0.001 | 0.000 | 0.325 | 0.023 |
| −xx | −1.175 | −0.532 | −0.395 | 0.016 | 0.000 | 0.001 | 0.333 | 0.021 |
| +yy | 0.512 | 1.272 | 0.377 | 0.006 | 0.010 | −0.004 | 0.366 | 0.033 |
| −yy | −0.529 | −1.364 | −0.395 | −0.006 | −0.009 | 0.006 | 0.384 | 0.038 |
| +zz | 0.369 | 0.374 | 0.681 | 0.038 | 0.008 | −0.008 | 0.198 | 0.046 |
| −zz | −0.395 | −0.397 | −0.745 | −0.037 | −0.010 | 0.011 | 0.210 | 0.044 |
| +yz | −0.019 | 0.003 | 0.032 | 0.167 | 0.013 | −0.017 | 0.047 | 0.055 |
| −yz | 0.013 | −0.008 | −0.043 | −0.157 | −0.014 | 0.015 | 0.047 | 0.058 |
| +xz | −0.001 | 0.012 | 0.002 | 0.015 | 0.089 | −0.048 | 0.025 | 0.071 |
| −xz | −0.001 | −0.007 | −0.012 | −0.011 | −0.091 | 0.051 | 0.028 | 0.074 |
| +xy | −0.009 | −0.006 | −0.012 | −0.018 | −0.052 | 0.386 | 0.111 | 0.071 |
| −xy | −0.010 | 0.009 | 0.009 | 0.016 | 0.043 | −0.371 | 0.109 | 0.134 |

Each column of the stiffness is the difference between two such stresses over 0.012. So C₁₁ = (1.133 − (−1.175))/0.012 = 192.4 GPa. Making the matrix symmetric and giving it the relaxed structure's symmetry changes no entry by more than 0.2 GPa.

| C (GPa) | xx | yy | zz | yz | xz | xy |
| --- | --- | --- | --- | --- | --- | --- |
| xx | 192.4 | 86.7 | 63.8 | −2.6 | 0.0 | 0.0 |
| yy | 86.7 | 219.7 | 64.3 | 1.0 | 1.6 | −1.0 |
| zz | 63.8 | 64.3 | 118.8 | 6.2 | 1.3 | −1.6 |
| yz | −2.6 | 1.0 | 6.2 | 27.0 | 2.2 | −2.7 |
| xz | 0.0 | 1.6 | 1.3 | 2.2 | 15.0 | −8.1 |
| xy | 0.0 | −1.0 | −1.6 | −2.7 | −8.1 | 63.0 |

Its least eigenvalue is 13.5 GPa, so it resists every strain. Its inverse is the compliance S, and one over the sum of S's upper left nine entries is the static bulk modulus under even pressure, 96.3 GPa.

#### Grüneisen parameters

The force constants were calculated again in each of the twelve strained cells. A mode with eigenvector e and angular frequency ω then has γᵢ = −⟨e|∂D/∂εᵢ|e⟩/(2ω²) = −∂ln ω/∂εᵢ, where D is the dynamical matrix, and its volume parameter is the mean of γ along x, y and z. The optical modes at Γ are these. Modes within 0.005 THz share their mean. No separate long-range electric term is added to the phonons, so the splitting of longitudinal from transverse optical modes is missing at Γ and rough near it.

| Mode | THz | Mostly | γ xx | γ yy | γ zz | γ volume |
| --- | --- | --- | --- | --- | --- | --- |
| 4 | 0.21 | In 44% | 4.94 | −7.01 | 3.42 | 0.45 |
| 5 | 0.31 | Ni 45% | 2.61 | 2.63 | 5.56 | 3.60 |
| 6 | 0.37 | In 86% | 2.60 | −3.13 | 3.93 | 1.13 |
| 7 | 0.50 | In 78% | 1.79 | 2.13 | 3.17 | 2.36 |
| 8 | 0.56 | In 70% | 2.90 | −1.47 | 2.41 | 1.28 |
| 9 | 0.65 | Ni 45% | 4.22 | 1.95 | 9.14 | 5.10 |
| 10 | 0.71 | In 50% | 2.64 | 0.66 | 2.48 | 1.93 |
| 11 | 0.76 | In 62% | 2.17 | 2.13 | 4.03 | 2.78 |
| 12 | 0.82 | In 56% | 2.21 | 2.47 | 4.67 | 3.12 |
| 13 | 0.89 | In 57% | 2.63 | 0.01 | 3.03 | 1.89 |
| 14 | 1.00 | In 72% | 0.85 | 0.73 | 3.44 | 1.67 |
| 15 | 1.04 | In 50% | 2.34 | 3.41 | 5.34 | 3.70 |
| 16 | 1.12 | In 80% | 3.25 | 1.34 | 2.03 | 2.20 |
| 17 | 1.24 | In 79% | 2.19 | 1.66 | 3.80 | 2.55 |
| 18 | 1.30 | In 67% | 4.03 | 0.65 | 0.72 | 1.80 |
| 19 | 1.39 | In 63% | 2.89 | 1.25 | 1.85 | 2.00 |
| 20 | 1.43 | In 89% | 2.46 | 2.40 | 4.70 | 3.19 |
| 21 | 1.52 | In 67% | 2.00 | 1.42 | 2.88 | 2.10 |
| 22 | 1.56 | In 59% | 2.31 | 1.92 | 4.38 | 2.87 |
| 23 | 1.57 | In 53% | 2.22 | 1.31 | 5.25 | 2.93 |
| 24 | 1.68 | In 54% | 3.61 | 1.22 | 1.10 | 1.98 |
| 25 | 1.74 | In 53% | 2.70 | 1.42 | 3.65 | 2.59 |
| 26 | 1.75 | In 74% | 2.70 | 1.42 | 3.65 | 2.59 |
| 27 | 1.83 | In 75% | 2.36 | 2.38 | 4.52 | 3.09 |
| 28 | 1.88 | In 76% | 2.36 | 3.08 | 4.32 | 3.25 |
| 29 | 1.92 | In 67% | 2.21 | 2.67 | 3.90 | 2.93 |
| 30 | 2.00 | In 46% | 3.92 | 0.97 | 1.33 | 2.07 |
| 31 | 2.05 | In 48% | 3.85 | 1.02 | 1.60 | 2.16 |
| 32 | 2.19 | In 55% | 1.03 | 2.76 | 2.75 | 2.18 |
| 33 | 2.24 | In 54% | 2.28 | 2.16 | 6.12 | 3.52 |
| 34 | 2.30 | In 77% | 2.71 | 2.45 | 2.63 | 2.60 |
| 35 | 2.34 | In 75% | 2.64 | 2.59 | 3.17 | 2.80 |
| 36 | 2.43 | In 52% | 3.42 | 1.71 | 2.33 | 2.49 |
| 37 | 2.44 | Ni 52% | 1.95 | 1.98 | 2.46 | 2.13 |
| 38 | 2.46 | In 47% | 3.17 | 1.46 | 2.53 | 2.39 |
| 39 | 2.51 | Ni 59% | 1.47 | 2.38 | 2.49 | 2.11 |
| 40 | 2.57 | In 48% | 4.90 | 1.48 | 1.51 | 2.63 |
| 41 | 2.59 | In 49% | 1.90 | 1.92 | 3.11 | 2.31 |
| 42 | 2.64 | In 48% | 5.68 | 1.12 | 1.08 | 2.63 |
| 43 | 2.68 | In 65% | 2.40 | 2.24 | 5.07 | 3.24 |
| 44 | 2.71 | Ni 48% | 6.21 | 0.61 | 1.28 | 2.70 |
| 45 | 2.77 | Ni 46% | 1.63 | 2.82 | 2.54 | 2.33 |
| 46 | 2.81 | In 74% | 1.73 | 2.01 | 2.76 | 2.16 |
| 47 | 2.85 | In 68% | 4.00 | 1.87 | 3.46 | 3.11 |
| 48 | 2.98 | In 51% | 2.45 | 2.21 | 3.35 | 2.67 |
| 49 | 3.01 | Ni 50% | 5.16 | 1.55 | 1.58 | 2.76 |
| 50 | 3.03 | Ni 51% | 4.48 | 1.41 | 1.87 | 2.59 |
| 51 | 3.03 | Ni 53% | 4.17 | 1.62 | 2.12 | 2.64 |
| 52 | 3.07 | Ni 50% | 1.91 | 1.79 | 2.70 | 2.13 |
| 53 | 3.10 | In 77% | 2.20 | 1.81 | 3.88 | 2.63 |
| 54 | 3.16 | In 59% | 2.17 | 1.93 | 4.17 | 2.75 |
| 55 | 3.22 | Ni 51% | 2.29 | 1.78 | 2.96 | 2.34 |
| 56 | 3.27 | In 50% | 2.10 | 1.85 | 3.34 | 2.43 |
| 57 | 3.31 | In 49% | 4.46 | 2.53 | 1.48 | 2.82 |
| 58 | 3.37 | In 56% | 4.46 | 2.74 | 2.00 | 3.07 |
| 59 | 3.41 | In 53% | 1.73 | 2.22 | 3.89 | 2.61 |
| 60 | 3.45 | Ni 47% | 1.01 | 2.26 | 2.36 | 1.87 |
| 61 | 3.52 | Ni 49% | 1.88 | 1.66 | 2.28 | 1.94 |
| 62 | 3.58 | In 55% | 1.96 | 1.65 | 3.25 | 2.29 |
| 63 | 3.61 | In 70% | 3.16 | 2.96 | 1.00 | 2.37 |
| 64 | 3.61 | In 70% | 3.16 | 2.96 | 1.00 | 2.37 |
| 65 | 3.64 | In 73% | 1.67 | 2.04 | 1.64 | 1.78 |
| 66 | 3.69 | In 64% | 1.51 | 1.09 | 1.50 | 1.37 |
| 67 | 3.71 | In 58% | 1.34 | 1.51 | 2.21 | 1.69 |
| 68 | 3.83 | Ni 86% | 6.71 | 0.66 | 1.17 | 2.85 |
| 69 | 3.84 | Ni 60% | 1.65 | 0.78 | 2.47 | 1.63 |
| 70 | 3.85 | Ni 66% | 1.59 | 0.64 | 2.37 | 1.53 |
| 71 | 3.92 | In 52% | 2.05 | 1.31 | 2.71 | 2.02 |
| 72 | 3.94 | In 66% | 2.10 | 2.45 | 3.41 | 2.65 |
| 73 | 3.99 | Ni 68% | 7.78 | 2.53 | −0.04 | 3.42 |
| 74 | 4.08 | Ni 97% | 8.86 | 1.58 | 0.34 | 3.60 |
| 75 | 4.10 | In 45% | 2.11 | 1.20 | 3.17 | 2.16 |
| 76 | 4.11 | Ni 94% | 5.42 | 1.48 | 1.31 | 2.74 |
| 77 | 4.11 | Ni 54% | 5.42 | 1.48 | 1.31 | 2.74 |
| 78 | 4.12 | Ni 80% | 5.25 | 0.80 | 0.97 | 2.34 |
| 79 | 4.17 | Ni 91% | 8.10 | 1.63 | 0.26 | 3.33 |
| 80 | 4.19 | Ni 53% | 1.66 | 1.41 | 2.22 | 1.76 |
| 81 | 4.20 | Ni 45% | 1.73 | 1.38 | 2.19 | 1.77 |
| 82 | 4.24 | In 63% | 2.73 | 2.07 | 2.49 | 2.43 |
| 83 | 4.33 | In 63% | 2.20 | 1.93 | 3.24 | 2.45 |
| 84 | 4.40 | Ni 52% | 0.93 | 1.52 | 1.72 | 1.39 |
| 85 | 4.48 | In 44% | 1.12 | 1.10 | 2.52 | 1.58 |
| 86 | 4.50 | In 46% | 1.01 | 1.80 | 2.06 | 1.62 |
| 87 | 4.58 | In 45% | 0.77 | 1.53 | 1.66 | 1.32 |
| 88 | 4.59 | Ni 54% | 0.68 | 1.33 | 2.07 | 1.36 |
| 89 | 4.63 | Ni 43% | 1.13 | 1.56 | 2.69 | 1.79 |
| 90 | 4.76 | In 50% | 1.64 | 1.65 | 1.70 | 1.66 |
| 91 | 4.77 | Ni 51% | 1.60 | 1.70 | 1.65 | 1.65 |
| 92 | 5.07 | Ni 72% | 1.47 | 1.80 | 2.56 | 1.94 |
| 93 | 5.34 | Ni 60% | 0.41 | 0.74 | 1.99 | 1.05 |
| 94 | 5.34 | Ni 56% | 0.41 | 0.74 | 1.99 | 1.05 |
| 95 | 5.47 | Ni 55% | 0.42 | 1.41 | 1.62 | 1.15 |
| 96 | 5.66 | Ni 61% | 0.73 | 1.03 | 2.28 | 1.35 |
| 97 | 5.74 | Ni 79% | 2.54 | 2.21 | 0.69 | 1.81 |
| 98 | 5.74 | Ni 78% | 1.46 | 1.62 | 1.33 | 1.47 |
| 99 | 5.75 | Ni 62% | 1.46 | 1.62 | 1.33 | 1.47 |
| 100 | 5.83 | Ni 78% | 2.40 | 1.93 | 0.55 | 1.63 |
| 101 | 5.84 | Ni 78% | 2.49 | 2.01 | 0.57 | 1.69 |
| 102 | 5.90 | Ni 67% | 1.85 | 1.38 | 1.09 | 1.44 |
| 103 | 5.91 | Ni 79% | 2.36 | 2.01 | 0.60 | 1.66 |
| 104 | 5.94 | Ni 78% | 2.30 | 1.90 | 0.52 | 1.58 |
| 105 | 6.02 | Si 65% | 2.89 | 1.93 | 1.83 | 2.22 |
| 106 | 6.26 | Ni 67% | 1.96 | 0.42 | 1.19 | 1.19 |
| 107 | 6.30 | Ni 84% | 1.13 | 1.60 | 0.85 | 1.19 |
| 108 | 6.30 | Ni 85% | 1.13 | 1.60 | 0.85 | 1.19 |
| 109 | 6.35 | Ni 73% | 1.37 | 1.67 | 1.02 | 1.35 |
| 110 | 6.38 | Ni 64% | 1.59 | 1.43 | 1.03 | 1.35 |
| 111 | 6.44 | Si 57% | 1.76 | 1.56 | 1.37 | 1.56 |
| 112 | 6.50 | Si 80% | 1.70 | 1.85 | 2.21 | 1.92 |
| 113 | 6.50 | Ni 55% | 1.70 | 1.85 | 2.21 | 1.92 |
| 114 | 6.54 | Ni 54% | 1.63 | 1.50 | 0.83 | 1.32 |
| 115 | 6.81 | Si 56% | 2.06 | 1.25 | 0.97 | 1.43 |
| 116 | 6.89 | Si 60% | 2.48 | 1.11 | 0.98 | 1.52 |
| 117 | 6.95 | Si 73% | 3.00 | −0.99 | 1.32 | 1.11 |
| 118 | 6.98 | Si 59% | 2.09 | 0.89 | 1.02 | 1.33 |
| 119 | 6.99 | Si 64% | 2.30 | 0.79 | 0.95 | 1.35 |
| 120 | 7.15 | Si 53% | 1.49 | 1.09 | 1.21 | 1.26 |
| 121 | 7.16 | Ni 52% | 1.50 | 1.06 | 1.13 | 1.23 |
| 122 | 7.28 | Ni 56% | 1.30 | 1.23 | 1.19 | 1.24 |
| 123 | 7.32 | Si 70% | 2.28 | 1.33 | 1.22 | 1.61 |
| 124 | 7.38 | Si 56% | 1.23 | 1.07 | 0.96 | 1.09 |
| 125 | 7.41 | Si 58% | 1.57 | 1.23 | 1.22 | 1.34 |
| 126 | 7.43 | Si 53% | 1.65 | 1.16 | 1.06 | 1.29 |
| 127 | 7.47 | Si 70% | 1.41 | 1.54 | 1.30 | 1.42 |
| 128 | 7.57 | Si 63% | 1.22 | 1.20 | 1.12 | 1.18 |
| 129 | 7.58 | Si 68% | 1.08 | 1.26 | 1.03 | 1.13 |
| 130 | 7.65 | Si 67% | 1.67 | 1.30 | 1.22 | 1.40 |
| 131 | 7.66 | Si 66% | 1.49 | 1.23 | 1.20 | 1.31 |
| 132 | 7.83 | Si 72% | 2.42 | −0.44 | 1.12 | 1.03 |
| 133 | 7.88 | Si 72% | 1.49 | 0.80 | 1.10 | 1.13 |
| 134 | 7.89 | Si 68% | 1.49 | 0.80 | 1.10 | 1.13 |
| 135 | 7.89 | Si 72% | 1.49 | 0.80 | 1.10 | 1.13 |
| 136 | 7.90 | Si 72% | 2.29 | −0.43 | 1.06 | 0.98 |
| 137 | 7.93 | Si 72% | 2.26 | −0.45 | 1.08 | 0.96 |
| 138 | 8.08 | Si 72% | 2.03 | −0.48 | 0.88 | 0.81 |
| 139 | 8.13 | Si 73% | 2.25 | −0.37 | 0.90 | 0.93 |
| 140 | 8.21 | Si 56% | 1.37 | 1.38 | 0.94 | 1.23 |
| 141 | 8.32 | Si 57% | 1.94 | 1.29 | 0.91 | 1.38 |
| 142 | 8.41 | Si 59% | 1.18 | 1.49 | 0.67 | 1.11 |
| 143 | 8.54 | Si 57% | 1.77 | 1.12 | 1.13 | 1.34 |
| 144 | 8.56 | Si 57% | 1.83 | 1.18 | 1.11 | 1.37 |
| 145 | 8.74 | Si 94% | 0.95 | 2.27 | 0.82 | 1.35 |
| 146 | 8.74 | Si 94% | 0.95 | 2.27 | 0.82 | 1.35 |
| 147 | 8.76 | Si 95% | 0.97 | 2.28 | 0.95 | 1.40 |
| 148 | 8.77 | Si 53% | 1.17 | 1.82 | 0.78 | 1.26 |
| 149 | 8.89 | Si 54% | 1.44 | 0.83 | 1.28 | 1.18 |
| 150 | 8.97 | Si 75% | 2.18 | 0.77 | 1.62 | 1.52 |
| 151 | 9.26 | Si 73% | 0.89 | 1.43 | 1.47 | 1.26 |
| 152 | 9.41 | Si 82% | 1.11 | 1.22 | 1.66 | 1.33 |
| 153 | 9.65 | Si 82% | 1.09 | 1.08 | 1.27 | 1.15 |
| 154 | 9.69 | Si 83% | 1.07 | 1.10 | 1.43 | 1.20 |
| 155 | 9.84 | Si 87% | 1.14 | 0.87 | 1.11 | 1.04 |
| 156 | 9.89 | Si 80% | 1.02 | 0.91 | 1.11 | 1.01 |
| 157 | 9.89 | Si 79% | 1.02 | 0.91 | 1.11 | 1.01 |
| 158 | 9.90 | Si 76% | 1.02 | 0.91 | 1.11 | 1.01 |
| 159 | 10.20 | Si 81% | 0.94 | 2.28 | 1.61 | 1.61 |
| 160 | 10.30 | Si 80% | 1.96 | 0.33 | 1.03 | 1.11 |
| 161 | 10.31 | Si 82% | 1.90 | 0.51 | 1.12 | 1.18 |
| 162 | 10.36 | Si 82% | 2.22 | 0.62 | 0.96 | 1.26 |
| 163 | 10.36 | Si 82% | 2.18 | 0.61 | 0.96 | 1.25 |
| 164 | 10.43 | Si 84% | 2.21 | 0.65 | 0.95 | 1.27 |
| 165 | 10.44 | Si 84% | 2.19 | 0.63 | 0.94 | 1.25 |
| 166 | 10.48 | Si 80% | 0.56 | 4.40 | 0.64 | 1.87 |
| 167 | 10.65 | Si 78% | 0.84 | 3.73 | 0.87 | 1.81 |
| 168 | 10.69 | Si 75% | 1.17 | 3.74 | 0.90 | 1.93 |
| 169 | 10.72 | Si 76% | 1.02 | 3.72 | 0.82 | 1.85 |
| 170 | 10.77 | Si 78% | 0.87 | 3.61 | 0.70 | 1.72 |
| 171 | 10.78 | Si 78% | 0.87 | 3.61 | 0.70 | 1.72 |
| 172 | 10.87 | Si 80% | 0.80 | 3.53 | 0.70 | 1.68 |
| 173 | 10.88 | Si 79% | 0.84 | 3.48 | 0.72 | 1.68 |
| 174 | 11.01 | Si 82% | 0.86 | 3.92 | 0.51 | 1.76 |
| 175 | 11.03 | Si 81% | 0.83 | 3.75 | 0.58 | 1.72 |
| 176 | 11.07 | Si 84% | 0.96 | 3.67 | 0.52 | 1.72 |
| 177 | 11.09 | Si 84% | 0.95 | 3.59 | 0.54 | 1.69 |
| 178 | 11.19 | Si 76% | 1.04 | 3.45 | 0.61 | 1.70 |
| 179 | 11.20 | Si 77% | 1.00 | 3.55 | 0.53 | 1.69 |
| 180 | 11.30 | Si 76% | 1.21 | 2.52 | 1.19 | 1.64 |
| 181 | 11.65 | Ni 90% | 0.74 | 3.47 | 0.42 | 1.54 |
| 182 | 11.68 | Ni 90% | 0.83 | 3.51 | 0.42 | 1.59 |
| 183 | 11.68 | Ni 87% | 0.83 | 3.51 | 0.42 | 1.59 |
| 184 | 11.71 | Si 97% | 3.25 | 1.20 | 0.49 | 1.65 |
| 185 | 11.72 | Ni 85% | 2.07 | 2.27 | 0.50 | 1.61 |
| 186 | 11.73 | Si 96% | 2.07 | 2.27 | 0.50 | 1.61 |
| 187 | 11.77 | Si 98% | 3.25 | 1.11 | 0.46 | 1.61 |
| 188 | 11.96 | Si 94% | 3.05 | 1.07 | 0.40 | 1.51 |
| 189 | 12.03 | Si 76% | 3.37 | 1.57 | 0.59 | 1.84 |
| 190 | 12.06 | Si 76% | 3.37 | 1.56 | 0.61 | 1.85 |
| 191 | 12.11 | Si 76% | 3.34 | 1.54 | 0.56 | 1.81 |
| 192 | 12.20 | Si 77% | 3.20 | 1.29 | 0.47 | 1.65 |

Over the whole mesh, with the branches numbered by frequency at each wave vector:

| Branch | Range (THz) | Mean γ | Its standard deviation | Heat capacity at 300 K (k) | Mostly |
| --- | --- | --- | --- | --- | --- |
| 1 | 0.55i to 0.78 | 0.31 | 3.82 | 0.865 | In 97% |
| 2 | 0.31 to 0.89 | 0.66 | 3.36 | 0.999 | In 97% |
| 3 | 0.36 to 1.14 | 0.85 | 1.45 | 0.999 | In 96% |
| 4 | 0.41 to 1.20 | 3.18 | 0.68 | 0.998 | In 94% |
| 5 | 0.45 to 1.30 | 3.32 | 0.98 | 0.997 | In 94% |
| 6 | 0.57 to 1.44 | 2.89 | 0.71 | 0.997 | In 92% |
| 7 | 0.61 to 1.63 | 2.84 | 0.73 | 0.996 | In 91% |
| 8 | 0.64 to 1.64 | 2.66 | 0.55 | 0.996 | In 86% |
| 9 | 0.72 to 1.68 | 2.62 | 0.58 | 0.995 | In 85% |
| 10 | 0.76 to 1.76 | 2.59 | 0.52 | 0.995 | In 82% |
| 11 | 0.83 to 1.81 | 2.60 | 0.49 | 0.995 | In 78% |
| 12 | 0.91 to 1.93 | 2.68 | 0.42 | 0.994 | In 80% |
| 13 | 0.95 to 1.94 | 2.67 | 0.49 | 0.994 | In 81% |
| 14 | 1.05 to 1.99 | 2.60 | 0.44 | 0.993 | In 79% |
| 15 | 1.11 to 2.05 | 2.42 | 0.43 | 0.993 | In 74% |
| 16 | 1.17 to 2.09 | 2.38 | 0.45 | 0.993 | In 74% |
| 17 | 1.27 to 2.10 | 2.40 | 0.47 | 0.992 | In 74% |
| 18 | 1.31 to 2.13 | 2.54 | 0.44 | 0.992 | In 73% |
| 19 | 1.39 to 2.18 | 2.55 | 0.54 | 0.992 | In 72% |
| 20 | 1.43 to 2.24 | 2.32 | 0.34 | 0.991 | In 70% |
| 21 | 1.48 to 2.28 | 2.47 | 0.38 | 0.991 | In 71% |
| 22 | 1.56 to 2.34 | 2.53 | 0.34 | 0.990 | In 66% |
| 23 | 1.62 to 2.42 | 2.52 | 0.42 | 0.990 | In 65% |
| 24 | 1.72 to 2.43 | 2.58 | 0.46 | 0.989 | In 62% |
| 25 | 1.76 to 2.47 | 2.82 | 0.37 | 0.989 | In 57% |
| 26 | 1.81 to 2.54 | 2.86 | 0.36 | 0.988 | In 58% |
| 27 | 1.84 to 2.57 | 2.93 | 0.35 | 0.988 | In 58% |
| 28 | 1.91 to 2.63 | 2.72 | 0.29 | 0.987 | In 54% |
| 29 | 1.93 to 2.71 | 2.76 | 0.36 | 0.987 | In 57% |
| 30 | 2.03 to 2.80 | 2.61 | 0.40 | 0.986 | In 54% |
| 31 | 2.07 to 2.85 | 2.56 | 0.38 | 0.985 | In 55% |
| 32 | 2.16 to 2.97 | 2.65 | 0.41 | 0.985 | In 58% |
| 33 | 2.21 to 3.02 | 2.60 | 0.37 | 0.984 | In 61% |
| 34 | 2.32 to 3.12 | 2.52 | 0.30 | 0.983 | In 59% |
| 35 | 2.35 to 3.16 | 2.55 | 0.29 | 0.983 | In 60% |
| 36 | 2.40 to 3.24 | 2.40 | 0.34 | 0.982 | In 52% |
| 37 | 2.45 to 3.26 | 2.37 | 0.29 | 0.982 | In 53% |
| 38 | 2.48 to 3.32 | 2.35 | 0.24 | 0.981 | In 52% |
| 39 | 2.51 to 3.35 | 2.31 | 0.28 | 0.981 | In 55% |
| 40 | 2.58 to 3.39 | 2.35 | 0.33 | 0.980 | In 54% |
| 41 | 2.60 to 3.41 | 2.30 | 0.33 | 0.980 | In 54% |
| 42 | 2.66 to 3.46 | 2.33 | 0.36 | 0.979 | In 55% |
| 43 | 2.69 to 3.48 | 2.28 | 0.33 | 0.979 | In 53% |
| 44 | 2.73 to 3.50 | 2.40 | 0.30 | 0.978 | In 54% |
| 45 | 2.78 to 3.54 | 2.36 | 0.25 | 0.978 | In 48% |
| 46 | 2.82 to 3.56 | 2.41 | 0.28 | 0.977 | In 51% |
| 47 | 2.86 to 3.58 | 2.30 | 0.33 | 0.977 | In 46% |
| 48 | 2.94 to 3.60 | 2.27 | 0.30 | 0.976 | In 48% |
| 49 | 2.99 to 3.63 | 2.28 | 0.27 | 0.976 | In 50% |
| 50 | 3.02 to 3.69 | 2.26 | 0.33 | 0.975 | In 49% |
| 51 | 3.05 to 3.70 | 2.21 | 0.28 | 0.975 | In 45% |
| 52 | 3.07 to 3.72 | 2.26 | 0.26 | 0.974 | In 48% |
| 53 | 3.09 to 3.75 | 2.20 | 0.28 | 0.974 | In 47% |
| 54 | 3.19 to 3.75 | 2.19 | 0.30 | 0.973 | In 47% |
| 55 | 3.23 to 3.78 | 2.21 | 0.24 | 0.973 | In 46% |
| 56 | 3.27 to 3.80 | 2.15 | 0.31 | 0.973 | In 46% |
| 57 | 3.33 to 3.83 | 2.12 | 0.30 | 0.972 | Ni 47% |
| 58 | 3.38 to 3.86 | 2.09 | 0.30 | 0.971 | Ni 46% |
| 59 | 3.43 to 3.88 | 2.10 | 0.32 | 0.971 | Ni 47% |
| 60 | 3.47 to 3.91 | 2.07 | 0.26 | 0.970 | Ni 47% |
| 61 | 3.51 to 3.95 | 2.08 | 0.27 | 0.970 | Ni 46% |
| 62 | 3.60 to 3.99 | 2.10 | 0.24 | 0.969 | Ni 46% |
| 63 | 3.62 to 4.13 | 2.05 | 0.25 | 0.968 | Ni 49% |
| 64 | 3.63 to 4.24 | 2.04 | 0.26 | 0.968 | Ni 52% |
| 65 | 3.64 to 4.27 | 2.01 | 0.30 | 0.967 | Ni 56% |
| 66 | 3.68 to 4.28 | 1.99 | 0.33 | 0.967 | Ni 57% |
| 67 | 3.71 to 4.30 | 2.08 | 0.32 | 0.966 | Ni 54% |
| 68 | 3.81 to 4.31 | 2.16 | 0.38 | 0.966 | Ni 52% |
| 69 | 3.85 to 4.35 | 2.11 | 0.35 | 0.965 | Ni 53% |
| 70 | 3.87 to 4.46 | 2.04 | 0.40 | 0.964 | Ni 57% |
| 71 | 3.90 to 4.47 | 2.03 | 0.36 | 0.963 | Ni 57% |
| 72 | 3.91 to 4.53 | 2.09 | 0.36 | 0.963 | Ni 52% |
| 73 | 3.95 to 4.56 | 2.02 | 0.42 | 0.962 | Ni 57% |
| 74 | 3.97 to 4.57 | 2.05 | 0.40 | 0.961 | Ni 53% |
| 75 | 4.00 to 4.64 | 1.89 | 0.41 | 0.961 | Ni 60% |
| 76 | 4.04 to 4.65 | 1.88 | 0.31 | 0.960 | Ni 60% |
| 77 | 4.10 to 4.72 | 1.81 | 0.30 | 0.959 | Ni 58% |
| 78 | 4.12 to 4.79 | 1.79 | 0.31 | 0.958 | Ni 58% |
| 79 | 4.15 to 4.80 | 1.77 | 0.23 | 0.957 | Ni 61% |
| 80 | 4.19 to 4.87 | 1.76 | 0.30 | 0.956 | Ni 61% |
| 81 | 4.21 to 4.94 | 1.65 | 0.30 | 0.955 | Ni 68% |
| 82 | 4.26 to 4.94 | 1.68 | 0.32 | 0.954 | Ni 68% |
| 83 | 4.34 to 4.96 | 1.66 | 0.27 | 0.953 | Ni 67% |
| 84 | 4.40 to 5.00 | 1.65 | 0.25 | 0.952 | Ni 67% |
| 85 | 4.49 to 5.12 | 1.54 | 0.21 | 0.951 | Ni 64% |
| 86 | 4.51 to 5.19 | 1.58 | 0.19 | 0.950 | Ni 63% |
| 87 | 4.57 to 5.24 | 1.54 | 0.21 | 0.948 | Ni 65% |
| 88 | 4.60 to 5.26 | 1.57 | 0.23 | 0.947 | Ni 64% |
| 89 | 4.63 to 5.40 | 1.55 | 0.24 | 0.945 | Ni 59% |
| 90 | 4.76 to 5.57 | 1.50 | 0.23 | 0.944 | Ni 63% |
| 91 | 4.77 to 5.60 | 1.48 | 0.28 | 0.943 | Ni 66% |
| 92 | 4.90 to 5.65 | 1.50 | 0.23 | 0.942 | Ni 69% |
| 93 | 5.25 to 5.73 | 1.45 | 0.27 | 0.939 | Ni 60% |
| 94 | 5.30 to 5.80 | 1.54 | 0.22 | 0.937 | Ni 55% |
| 95 | 5.33 to 5.88 | 1.42 | 0.18 | 0.935 | Ni 60% |
| 96 | 5.35 to 5.93 | 1.44 | 0.12 | 0.935 | Ni 60% |
| 97 | 5.44 to 5.93 | 1.57 | 0.20 | 0.933 | Ni 58% |
| 98 | 5.48 to 6.07 | 1.48 | 0.23 | 0.931 | Ni 65% |
| 99 | 5.57 to 6.09 | 1.44 | 0.21 | 0.930 | Ni 67% |
| 100 | 5.69 to 6.15 | 1.43 | 0.19 | 0.929 | Ni 66% |
| 101 | 5.73 to 6.16 | 1.46 | 0.24 | 0.928 | Ni 58% |
| 102 | 5.76 to 6.23 | 1.40 | 0.18 | 0.926 | Ni 63% |
| 103 | 5.85 to 6.50 | 1.53 | 0.13 | 0.924 | Ni 63% |
| 104 | 5.89 to 6.64 | 1.51 | 0.17 | 0.922 | Ni 58% |
| 105 | 5.97 to 6.64 | 1.58 | 0.19 | 0.921 | Ni 50% |
| 106 | 5.99 to 6.67 | 1.51 | 0.17 | 0.920 | Ni 57% |
| 107 | 6.08 to 6.72 | 1.51 | 0.20 | 0.919 | Ni 58% |
| 108 | 6.13 to 6.79 | 1.50 | 0.19 | 0.918 | Ni 60% |
| 109 | 6.15 to 6.80 | 1.47 | 0.17 | 0.917 | Ni 58% |
| 110 | 6.31 to 6.86 | 1.59 | 0.17 | 0.915 | Ni 56% |
| 111 | 6.35 to 6.90 | 1.51 | 0.13 | 0.913 | Ni 56% |
| 112 | 6.40 to 6.97 | 1.52 | 0.18 | 0.911 | Ni 51% |
| 113 | 6.41 to 7.00 | 1.53 | 0.13 | 0.911 | Ni 51% |
| 114 | 6.47 to 7.18 | 1.62 | 0.22 | 0.909 | Ni 53% |
| 115 | 6.67 to 7.33 | 1.44 | 0.11 | 0.906 | Ni 60% |
| 116 | 6.70 to 7.37 | 1.46 | 0.11 | 0.905 | Ni 56% |
| 117 | 6.73 to 7.42 | 1.44 | 0.11 | 0.904 | Ni 59% |
| 118 | 6.86 to 7.44 | 1.49 | 0.20 | 0.902 | Si 50% |
| 119 | 6.90 to 7.48 | 1.43 | 0.15 | 0.900 | Si 53% |
| 120 | 6.93 to 7.50 | 1.47 | 0.13 | 0.899 | Si 53% |
| 121 | 6.98 to 7.51 | 1.46 | 0.19 | 0.898 | Si 53% |
| 122 | 7.14 to 7.53 | 1.55 | 0.24 | 0.896 | Si 53% |
| 123 | 7.16 to 7.53 | 1.56 | 0.19 | 0.894 | Si 58% |
| 124 | 7.21 to 7.61 | 1.55 | 0.22 | 0.893 | Si 53% |
| 125 | 7.22 to 7.62 | 1.51 | 0.21 | 0.892 | Si 54% |
| 126 | 7.24 to 7.66 | 1.52 | 0.22 | 0.890 | Si 55% |
| 127 | 7.27 to 7.71 | 1.52 | 0.28 | 0.889 | Si 58% |
| 128 | 7.32 to 7.76 | 1.53 | 0.27 | 0.888 | Si 57% |
| 129 | 7.39 to 7.81 | 1.45 | 0.26 | 0.886 | Si 58% |
| 130 | 7.41 to 7.86 | 1.42 | 0.32 | 0.885 | Si 55% |
| 131 | 7.46 to 7.90 | 1.34 | 0.17 | 0.883 | Si 57% |
| 132 | 7.54 to 7.96 | 1.30 | 0.22 | 0.881 | Si 56% |
| 133 | 7.62 to 8.05 | 1.29 | 0.22 | 0.879 | Si 58% |
| 134 | 7.63 to 8.15 | 1.29 | 0.20 | 0.874 | Ni 50% |
| 135 | 7.64 to 8.33 | 1.27 | 0.16 | 0.871 | Si 55% |
| 136 | 7.76 to 8.35 | 1.27 | 0.25 | 0.870 | Si 56% |
| 137 | 7.87 to 8.36 | 1.24 | 0.14 | 0.869 | Si 59% |
| 138 | 8.09 to 8.42 | 1.19 | 0.13 | 0.865 | Si 70% |
| 139 | 8.14 to 8.50 | 1.19 | 0.12 | 0.864 | Si 70% |
| 140 | 8.19 to 8.53 | 1.21 | 0.11 | 0.862 | Si 68% |
| 141 | 8.26 to 8.54 | 1.24 | 0.12 | 0.861 | Si 67% |
| 142 | 8.33 to 8.67 | 1.20 | 0.10 | 0.859 | Si 65% |
| 143 | 8.39 to 8.70 | 1.24 | 0.13 | 0.857 | Si 66% |
| 144 | 8.42 to 8.79 | 1.27 | 0.12 | 0.856 | Si 62% |
| 145 | 8.62 to 8.80 | 1.29 | 0.12 | 0.853 | Si 72% |
| 146 | 8.70 to 8.87 | 1.22 | 0.06 | 0.851 | Si 61% |
| 147 | 8.76 to 9.05 | 1.32 | 0.09 | 0.847 | Si 72% |
| 148 | 8.77 to 9.17 | 1.36 | 0.08 | 0.844 | Si 76% |
| 149 | 8.87 to 9.23 | 1.36 | 0.10 | 0.843 | Si 71% |
| 150 | 8.88 to 9.26 | 1.39 | 0.08 | 0.842 | Si 75% |
| 151 | 9.02 to 9.28 | 1.30 | 0.06 | 0.839 | Si 72% |
| 152 | 9.06 to 9.41 | 1.31 | 0.06 | 0.835 | Si 77% |
| 153 | 9.09 to 9.65 | 1.23 | 0.09 | 0.830 | Si 76% |
| 154 | 9.16 to 9.69 | 1.27 | 0.08 | 0.829 | Si 77% |
| 155 | 9.26 to 9.83 | 1.21 | 0.12 | 0.826 | Si 74% |
| 156 | 9.38 to 9.88 | 1.20 | 0.13 | 0.824 | Si 76% |
| 157 | 9.42 to 9.88 | 1.20 | 0.12 | 0.823 | Si 76% |
| 158 | 9.44 to 9.89 | 1.20 | 0.13 | 0.822 | Si 76% |
| 159 | 9.57 to 10.29 | 1.37 | 0.15 | 0.813 | Si 74% |
| 160 | 9.58 to 10.30 | 1.29 | 0.11 | 0.812 | Si 74% |
| 161 | 9.64 to 10.31 | 1.33 | 0.13 | 0.811 | Si 76% |
| 162 | 9.65 to 10.36 | 1.32 | 0.09 | 0.810 | Si 75% |
| 163 | 9.77 to 10.37 | 1.32 | 0.07 | 0.808 | Si 81% |
| 164 | 9.79 to 10.42 | 1.32 | 0.06 | 0.807 | Si 82% |
| 165 | 9.80 to 10.43 | 1.41 | 0.12 | 0.804 | Si 77% |
| 166 | 9.86 to 10.54 | 1.49 | 0.19 | 0.802 | Si 73% |
| 167 | 9.96 to 10.69 | 1.47 | 0.17 | 0.800 | Si 72% |
| 168 | 9.99 to 10.75 | 1.48 | 0.20 | 0.799 | Si 70% |
| 169 | 10.21 to 10.78 | 1.65 | 0.16 | 0.796 | Si 73% |
| 170 | 10.53 to 10.87 | 1.73 | 0.10 | 0.789 | Si 79% |
| 171 | 10.54 to 10.87 | 1.72 | 0.07 | 0.788 | Si 77% |
| 172 | 10.74 to 11.00 | 1.70 | 0.12 | 0.781 | Si 82% |
| 173 | 10.81 to 11.08 | 1.74 | 0.08 | 0.780 | Si 83% |
| 174 | 10.89 to 11.09 | 1.64 | 0.11 | 0.777 | Si 83% |
| 175 | 10.90 to 11.26 | 1.59 | 0.07 | 0.775 | Si 83% |
| 176 | 10.94 to 11.28 | 1.59 | 0.07 | 0.774 | Si 84% |
| 177 | 10.97 to 11.28 | 1.58 | 0.07 | 0.773 | Si 84% |
| 178 | 10.97 to 11.30 | 1.59 | 0.08 | 0.772 | Si 84% |
| 179 | 11.03 to 11.31 | 1.58 | 0.07 | 0.771 | Si 84% |
| 180 | 11.08 to 11.32 | 1.59 | 0.05 | 0.770 | Si 84% |
| 181 | 11.10 to 11.54 | 1.56 | 0.05 | 0.768 | Si 82% |
| 182 | 11.13 to 11.55 | 1.56 | 0.05 | 0.767 | Si 82% |
| 183 | 11.16 to 11.60 | 1.53 | 0.06 | 0.766 | Si 82% |
| 184 | 11.20 to 11.60 | 1.51 | 0.05 | 0.765 | Si 82% |
| 185 | 11.73 to 12.52 | 1.69 | 0.07 | 0.735 | Si 86% |
| 186 | 11.76 to 12.52 | 1.69 | 0.07 | 0.735 | Si 86% |
| 187 | 11.81 to 12.55 | 1.67 | 0.06 | 0.733 | Si 86% |
| 188 | 11.95 to 12.60 | 1.67 | 0.07 | 0.731 | Si 86% |
| 189 | 11.97 to 13.15 | 1.72 | 0.05 | 0.726 | Si 71% |
| 190 | 11.99 to 13.18 | 1.71 | 0.06 | 0.725 | Si 71% |
| 191 | 12.01 to 13.23 | 1.68 | 0.06 | 0.723 | Si 71% |
| 192 | 12.15 to 13.23 | 1.58 | 0.02 | 0.721 | Si 72% |

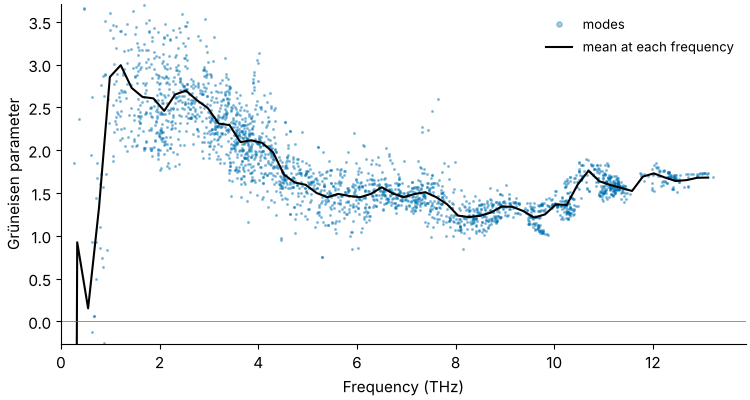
The volume Grüneisen parameters of 2,500 modes of S21 picked at random from the mesh, of which 24 lie outside the plot. A positive one softens as the crystal swells. Modes with a negative one hold 0.5% of the heat capacity at 300 K.

#### Expansion to first order

Warming at a fixed cell builds up a thermal pressure, positive in compression, whose slope with temperature is Σ c·γᵢ/V over the modes, where c is a mode's heat capacity. Letting the cell yield turns that into α = S·Σ c·γ/V. At 300 K, Cv = 2.7259 k per atom and V = 15.121 Å³ per atom, so Cv/V = 2.4889 MPa/K.

| Direction | γ, weighted by heat capacity | Thermal pressure's slope (MPa/K) | α (10⁻⁶/K) |
| --- | --- | --- | --- |
| xx | 1.970 | 4.902 | 13.64 |
| yy | 1.942 | 4.833 | 10.46 |
| zz | 1.598 | 3.978 | 21.02 |
| yz | −0.079 | −0.196 | −11.93 |
| xz | 0.060 | 0.149 | 8.28 |
| xy | −0.055 | −0.138 | −0.93 |

The first three add up to a volume coefficient of 45.1×10⁻⁶/K, and the shears are engineering strains. The tensor's principal values are 7.5, 12.6, 25.1×10⁻⁶/K. Zero-point motion alone swells the static cell by 0.60% in volume. The heat capacity at constant pressure adds T·V·α·C·α, which is 0.0673 k per atom at 300 K.

| T (K) | γ = αBV/Cv | α along a (10⁻⁶/K) | along b | along c | α volume | Volume over the static one (%) | Cp (J/(K mol of atoms)) |
| --- | --- | --- | --- | --- | --- | --- | --- |
| 30 | 2.350 | 2.50 | 0.66 | 4.85 | 7.91 | 0.610 | 2.955 |
| 40 | 2.330 | 3.37 | 1.44 | 7.78 | 12.52 | 0.620 | 4.719 |
| 50 | 2.262 | 4.26 | 2.26 | 10.20 | 16.66 | 0.635 | 6.475 |
| 75 | 2.090 | 6.37 | 4.14 | 14.35 | 24.82 | 0.687 | 10.464 |
| 100 | 1.970 | 8.18 | 5.70 | 16.78 | 30.63 | 0.757 | 13.725 |
| 125 | 1.894 | 9.63 | 6.95 | 18.25 | 34.80 | 0.839 | 16.257 |
| 150 | 1.845 | 10.74 | 7.92 | 19.18 | 37.81 | 0.930 | 18.174 |
| 200 | 1.790 | 12.22 | 9.23 | 20.21 | 41.64 | 1.130 | 20.723 |
| 250 | 1.762 | 13.10 | 10.01 | 20.73 | 43.80 | 1.344 | 22.246 |
| 300 | 1.746 | 13.64 | 10.49 | 21.01 | 45.12 | 1.566 | 23.223 |
| 350 | 1.736 | 14.00 | 10.81 | 21.19 | 45.96 | 1.794 | 23.897 |
| 400 | 1.730 | 14.24 | 11.02 | 21.31 | 46.54 | 2.026 | 24.390 |
| 450 | 1.726 | 14.41 | 11.18 | 21.39 | 46.94 | 2.259 | 24.772 |
| 500 | 1.722 | 14.54 | 11.29 | 21.44 | 47.23 | 2.495 | 25.080 |
| 600 | 1.718 | 14.71 | 11.44 | 21.52 | 47.62 | 2.969 | 25.565 |
| 700 | 1.716 | 14.81 | 11.53 | 21.56 | 47.87 | 3.447 | 25.948 |
| 800 | 1.714 | 14.88 | 11.59 | 21.59 | 48.02 | 3.926 | 26.275 |
| 900 | 1.713 | 14.92 | 11.63 | 21.61 | 48.13 | 4.407 | 26.568 |
| 1000 | 1.712 | 14.96 | 11.66 | 21.63 | 48.21 | 4.889 | 26.840 |

Under 30 K the mesh is too coarse for the few modes that count.

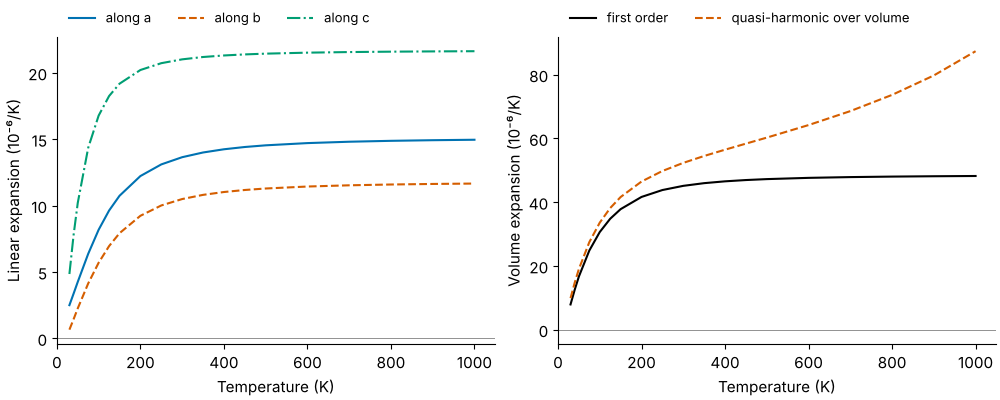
The coefficients of thermal expansion of S21, along the conventional cell's axes to first order (left) and of its volume (right). The quasi-harmonic curve ends where its least free energy leaves the volumes in the fit, or at 1,000 K.

#### The quasi-harmonic approximation over volume

At each of these volumes the cell's shape and the atoms were relaxed in the static potential, and the phonons were calculated again. Energies are in meV per atom, the static one being measured from the static minimum.

| Change (%) | Volume (Å³/atom) | Static energy | Static pressure (GPa) | Lowest mode (THz) | Mean (THz) | Phonons' free energy at 0 K | 300 K | 600 K | 900 K | In the fit |
| --- | --- | --- | --- | --- | --- | --- | --- | --- | --- | --- |
| −3.5 | 14.592 | 6.21 | 3.958 | 0.58i | 6.399 | 39.70 | −7.36 | −128.47 | −288.76 | yes |
| −2.0 | 14.818 | 1.94 | 2.117 | 0.61i | 6.248 | 38.76 | −9.60 | −132.70 | −295.03 | yes |
| −1.0 | 14.970 | 0.47 | 1.011 | 0.59i | 6.153 | 38.17 | −11.07 | −135.47 | −299.13 | yes |
| 0.0 | 15.121 | 0.00 | 0.000 | 0.55i | 6.063 | 37.61 | −12.50 | −138.18 | −303.15 | yes |
| 1.0 | 15.272 | 0.44 | −0.914 | 0.52i | 5.977 | 37.08 | −13.94 | −140.93 | −307.24 | yes |
| 2.0 | 15.423 | 1.69 | −1.727 | 0.49i | 5.897 | 36.58 | −15.33 | −143.58 | −311.18 | yes |
| 3.5 | 15.650 | 4.89 | −2.750 | 0.46i | 5.791 | 35.93 | −17.34 | −147.43 | −316.91 | yes |
| 5.0 | 15.877 | 9.36 | −3.515 | 0.45i | 5.706 | 35.40 | −19.20 | −151.01 | −322.24 | yes |
| 7.0 | 16.179 | 16.65 | −4.253 | 0.41i | 5.618 | 34.85 | −21.69 | −155.86 | −329.48 | yes |
| 9.5 | 16.557 | 19.31 | −0.213 | 0.53i | 6.053 | 37.55 | −13.88 | −141.00 | −307.41 | no |

Modes that are imaginary or under 0.1 THz are left out of the sums, and take their entropy with them. So the fit uses the longest run of volumes round the static one in which a real lowest mode keeps a third of its frequency, the share that is left out changes by under 0.05%, the cell relaxed, and the results lie on smooth curves.

The static energy is fitted by a third-order Birch–Murnaghan curve, which gives the calculated pressures within 0.13 GPa, and the phonons' free energy by a parabola, which misses it at 300 K by at most 0.035 meV per atom. Their sum F is least at the equilibrium volume. There B = V·∂²F/∂V², α = (∂s/∂V)/B with s the entropy, and Cp = Cv + T·V·B·α².

| T (K) | Volume (Å³/atom) | B (GPa) | α volume (10⁻⁶/K) | The same to first order | Cp (J/(K mol of atoms)) |
| --- | --- | --- | --- | --- | --- |
| 0 | 15.2045 | 93.6 | 0.0 | 0.0 | 0.000 |
| 50 | 15.2109 | 92.6 | 19.0 | 16.7 | 6.583 |
| 75 | 15.2196 | 91.7 | 27.5 | 24.8 | 10.591 |
| 100 | 15.2311 | 90.7 | 33.6 | 30.6 | 13.862 |
| 125 | 15.2450 | 89.6 | 38.2 | 34.8 | 16.398 |
| 150 | 15.2601 | 88.5 | 41.6 | 37.8 | 18.314 |
| 200 | 15.2938 | 86.3 | 46.5 | 41.6 | 20.859 |
| 250 | 15.3307 | 84.0 | 49.8 | 43.8 | 22.383 |
| 300 | 15.3700 | 81.7 | 52.3 | 45.1 | 23.369 |
| 350 | 15.4113 | 79.3 | 54.5 | 46.0 | 24.058 |
| 400 | 15.4542 | 77.0 | 56.5 | 46.5 | 24.575 |
| 450 | 15.4986 | 74.6 | 58.4 | 46.9 | 24.988 |
| 500 | 15.5447 | 72.2 | 60.3 | 47.2 | 25.337 |
| 600 | 15.6415 | 67.4 | 64.2 | 47.6 | 25.929 |
| 700 | 15.7455 | 62.5 | 68.6 | 47.9 | 26.460 |
| 800 | 15.8579 | 57.4 | 73.7 | 48.0 | 26.989 |
| 900 | 15.9797 | 52.2 | 79.8 | 48.1 | 27.551 |
| 1000 | 16.1135 | 46.8 | 87.4 | 48.2 | 28.188 |

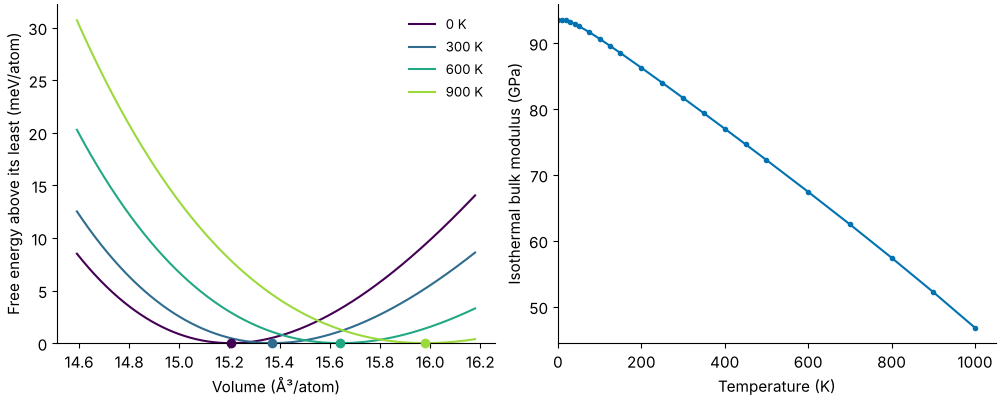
The fitted quasi-harmonic free energy of S21 against volume, each curve measured from its own lowest value, with a dot on each minimum that lies inside the range (left). The bulk modulus is the curvature at the minimum (right).



### The polymorph's values

| At 300 K | Value | Error bar | The bar covers |
| --- | --- | --- | --- |
| Volume expansion, first order (10⁻⁶/K) | 45.1 | ±7.2 | the two theories |
| Volume expansion, quasi-harmonic over volume (10⁻⁶/K) | 52.3 | ±7.3 | the two theories; the fit's range |
| Grüneisen parameter, αBV/Cv | 1.75 | ±0.28 | the two theories |
| Cp (J/(K mol of atoms)) | 23.22 | ±0.18 | the expansion's bar |
| Vibrational entropy (J/(K mol of atoms)) | 31.37 | not calculated | nothing |
| Static bulk modulus (GPa) | 96.3 | not calculated | nothing |
| Bulk modulus, quasi-harmonic over volume (GPa) | 81.7 | ±1.6 | the fit's range |
| Cp (J/(g K)) | 0.379 | ±0.003 | the expansion's bar |
| Debye temperature of the hot limit, from the mean square frequency (K) | 426 | not calculated | nothing |

The linear expansion of S21 at 300 K, to first order and in 10⁻⁶/K, is:

| Run | Along a | Along b | Along c | Least principal value | Middle | Greatest |
| --- | --- | --- | --- | --- | --- | --- |
| Main | 13.6 | 10.5 | 21.0 | 7.5 | 12.6 | 25.1 |

As a test, six supercells were drawn from the harmonic phonons' own distribution of displacements, with zero-point motion. This is the rms force that the harmonic constants miss in them, as a share of the whole, at the first of 100, 300 and 600 K where it passes 40%. The test's supercell is smaller than the phonons', and has harmonic constants of its own. A large share need not shift an element's mean frequency much.

| T (K) | All atoms of S21 | Si | Ni | In |
| --- | --- | --- | --- | --- |
| 600 | 40% | 37% | 37% | 53% |



## Thermal conductivity of the lattice of polymorph S21

The phonons here are calculated in the learned interatomic potential that was used for the structure search.

Phonons carry heat in two ways. Each mode travels as a particle until it is scattered, which gives κ = Σ c·v·v·τ/V from its heat capacity c, group velocity v and lifetime τ. Where branches lie closer together than their widths, heat also passes between them like a wave. That second part, the coherence, comes from the terms of the Green–Kubo formula that join two different branches at one wave vector, each weighted by a Lorentzian of their difference in frequency with the sum of their widths. It is negligible in simple crystals, but its share grows with temperature, and it can dominate in large or soft cells. Both need the modes' widths, and so the cubic part of the energy.

### Polymorph S21

The structure (64 atoms in the primitive cell) is at rest in the potential, and its harmonic constants come from a supercell of 3584 atoms.

#### How anharmonic it is

Six supercells were drawn at each temperature from the harmonic phonons' own distribution of displacements, with zero-point motion and without modes under 0.3 THz. The measure is the rms of the force that the harmonic constants miss, over the rms of the whole force. The test's supercell is smaller than the phonons', and has harmonic constants of its own. Perturbation theory is taken here to be rough where that passes 0.4.

| T (K) | All atoms | Si | Ni | In |
| --- | --- | --- | --- | --- |
| 100 | 0.176 | 0.170 | 0.177 | 0.202 |
| 300 | 0.272 | 0.260 | 0.259 | 0.338 |
| 600 | 0.401 | 0.373 | 0.366 | 0.526 |

#### Third-order force constants

Each atom of the primitive cell was moved by ±0.03 Å along each axis, together with each atom within 5.22 Å of it, in a supercell of 512 atoms. That took 94,968 supercells. From the force F on a third atom, Φ = −[F(+,+) − F(+,−) − F(−,+) + F(−,−)]/(4h²), where h is the step. The constants were kept for the 55,906 ordered sets of three atoms, the first in the primitive cell, that all lie within that range of one another. They should not depend on the order of the three, and averaging over the orders changed them by 1.14%. They should also sum to zero over any one atom, since moving the whole crystal costs nothing. The cut-off breaks that rule slightly, and restoring it changed them by 1.64%.

#### Widths

A mode decays into two others, or merges with one, at a rate given by the golden rule, and its width is that rate over 2π. The sum runs over a mesh of 90 wave vectors, of which 46 are distinct, with tetrahedra for the conservation of energy. Natural isotopes add a width that doesn't depend on temperature. Widths here are full widths in THz, and a lifetime is τ = 1/(2π × width). These are the optical modes at Γ. The rule fails for a mode that is wider than its frequency, and overstates the isotopes' width in a flat branch. No separate long-range electric term is added to the phonons, so the splitting of longitudinal from transverse optical modes is missing at Γ and rough near it.

| Mode | THz | Width at 100 K | 300 K | 600 K | From isotopes | Lifetime at 300 K (ps) |
| --- | --- | --- | --- | --- | --- | --- |
| 4 | 0.21 | 0.0422 | 0.1277 | overdamped | 0.0000 | 1.25 |
| 5 | 0.31 | 0.0056 | 0.0177 | 0.0356 | 0.0000 | 8.99 |
| 6 | 0.37 | 0.0717 | 0.2177 | overdamped | 0.0000 | 0.731 |
| 7 | 0.50 | 0.0033 | 0.0111 | 0.0225 | 0.0000 | 14.3 |
| 8 | 0.56 | 0.0291 | 0.0892 | 0.1788 | 0.0000 | 1.78 |
| 9 | 0.65 | 0.0080 | 0.0258 | 0.0519 | 0.0000 | 6.18 |
| 10 | 0.71 | 0.0138 | 0.0437 | 0.0880 | 0.0000 | 3.64 |
| 11 | 0.76 | 0.0151 | 0.0484 | 0.0974 | 0.0000 | 3.29 |
| 12 | 0.82 | 0.0136 | 0.0440 | 0.0887 | 0.0000 | 3.62 |
| 13 | 0.89 | 0.0287 | 0.0910 | 0.1831 | 0.0000 | 1.75 |
| 14 | 1.00 | 0.0034 | 0.0118 | 0.0240 | 0.0000 | 13.5 |
| 15 | 1.04 | 0.0424 | 0.1325 | 0.2662 | 0.0000 | 1.20 |
| 16 | 1.12 | 0.0315 | 0.1010 | 0.2035 | 0.0000 | 1.58 |
| 17 | 1.24 | 0.0390 | 0.1233 | 0.2482 | 0.0000 | 1.29 |
| 18 | 1.30 | 0.0307 | 0.0989 | 0.1994 | 0.0000 | 1.61 |
| 19 | 1.39 | 0.0371 | 0.1198 | 0.2417 | 0.0000 | 1.33 |
| 20 | 1.43 | 0.0555 | 0.1762 | 0.3547 | 0.0000 | 0.903 |
| 21 | 1.52 | 0.0337 | 0.1085 | 0.2191 | 0.0000 | 1.47 |
| 22 | 1.56 | 0.0385 | 0.1236 | 0.2492 | 0.0000 | 1.29 |
| 23 | 1.57 | 0.0358 | 0.1120 | 0.2253 | 0.0000 | 1.42 |
| 24 | 1.68 | 0.0486 | 0.1550 | 0.3122 | 0.0000 | 1.03 |
| 25 | 1.74 | 0.0314 | 0.1027 | 0.2073 | 0.0000 | 1.55 |
| 26 | 1.75 | 0.0306 | 0.0980 | 0.1977 | 0.0000 | 1.62 |
| 27 | 1.83 | 0.0645 | 0.2039 | 0.4103 | 0.0000 | 0.781 |
| 28 | 1.88 | 0.1001 | 0.3106 | 0.6237 | 0.0000 | 0.512 |
| 29 | 1.92 | 0.0560 | 0.1779 | 0.3582 | 0.0001 | 0.894 |
| 30 | 2.00 | 0.0413 | 0.1353 | 0.2735 | 0.0001 | 1.18 |
| 31 | 2.05 | 0.0421 | 0.1395 | 0.2823 | 0.0001 | 1.14 |
| 32 | 2.19 | 0.0765 | 0.2410 | 0.4849 | 0.0001 | 0.660 |
| 33 | 2.24 | 0.0572 | 0.1823 | 0.3675 | 0.0002 | 0.872 |
| 34 | 2.30 | 0.1519 | 0.4696 | 0.9426 | 0.0002 | 0.339 |
| 35 | 2.34 | 0.1256 | 0.3920 | 0.7878 | 0.0001 | 0.406 |
| 36 | 2.43 | 0.0736 | 0.2370 | 0.4783 | 0.0003 | 0.671 |
| 37 | 2.44 | 0.0471 | 0.1564 | 0.3168 | 0.0005 | 1.01 |
| 38 | 2.46 | 0.0565 | 0.1890 | 0.3832 | 0.0003 | 0.841 |
| 39 | 2.51 | 0.0402 | 0.1368 | 0.2781 | 0.0007 | 1.16 |
| 40 | 2.57 | 0.0769 | 0.2509 | 0.5076 | 0.0003 | 0.634 |
| 41 | 2.59 | 0.0451 | 0.1470 | 0.2972 | 0.0003 | 1.08 |
| 42 | 2.64 | 0.0577 | 0.1981 | 0.4038 | 0.0002 | 0.803 |
| 43 | 2.68 | 0.0706 | 0.2241 | 0.4517 | 0.0002 | 0.710 |
| 44 | 2.71 | 0.0542 | 0.1890 | 0.3859 | 0.0003 | 0.841 |
| 45 | 2.77 | 0.0491 | 0.1617 | 0.3276 | 0.0003 | 0.982 |
| 46 | 2.81 | 0.0623 | 0.1968 | 0.3964 | 0.0001 | 0.808 |
| 47 | 2.85 | 0.1048 | 0.3383 | 0.6832 | 0.0003 | 0.470 |
| 48 | 2.98 | 0.0533 | 0.1758 | 0.3562 | 0.0003 | 0.904 |
| 49 | 3.01 | 0.0388 | 0.1441 | 0.2959 | 0.0004 | 1.10 |
| 50 | 3.03 | 0.0511 | 0.1778 | 0.3625 | 0.0004 | 0.893 |
| 51 | 3.03 | 0.0583 | 0.1993 | 0.4056 | 0.0005 | 0.797 |
| 52 | 3.07 | 0.0392 | 0.1354 | 0.2759 | 0.0006 | 1.17 |
| 53 | 3.10 | 0.0684 | 0.2190 | 0.4422 | 0.0003 | 0.726 |
| 54 | 3.16 | 0.0693 | 0.2146 | 0.4315 | 0.0004 | 0.740 |
| 55 | 3.22 | 0.0582 | 0.1934 | 0.3921 | 0.0006 | 0.821 |
| 56 | 3.27 | 0.0881 | 0.2740 | 0.5515 | 0.0004 | 0.580 |
| 57 | 3.31 | 0.0777 | 0.2574 | 0.5224 | 0.0006 | 0.617 |
| 58 | 3.37 | 0.0693 | 0.2329 | 0.4733 | 0.0005 | 0.682 |
| 59 | 3.41 | 0.0678 | 0.2142 | 0.4320 | 0.0005 | 0.741 |
| 60 | 3.45 | 0.0584 | 0.1902 | 0.3852 | 0.0005 | 0.834 |
| 61 | 3.52 | 0.0599 | 0.1941 | 0.3927 | 0.0009 | 0.816 |
| 62 | 3.58 | 0.0623 | 0.1936 | 0.3899 | 0.0009 | 0.818 |
| 63 | 3.61 | 0.0213 | 0.0875 | 0.1814 | 0.0007 | 1.80 |
| 64 | 3.61 | 0.0215 | 0.0882 | 0.1828 | 0.0006 | 1.79 |
| 65 | 3.64 | 0.0739 | 0.2293 | 0.4616 | 0.0005 | 0.693 |
| 66 | 3.69 | 0.0235 | 0.0845 | 0.1736 | 0.0008 | 1.87 |
| 67 | 3.71 | 0.0602 | 0.1899 | 0.3830 | 0.0006 | 0.835 |
| 68 | 3.83 | 0.0511 | 0.2462 | 0.5282 | 0.0022 | 0.641 |
| 69 | 3.84 | 0.0562 | 0.1824 | 0.3695 | 0.0017 | 0.864 |
| 70 | 3.85 | 0.0575 | 0.1923 | 0.3914 | 0.0020 | 0.819 |
| 71 | 3.92 | 0.0982 | 0.3015 | 0.6062 | 0.0010 | 0.526 |
| 72 | 3.94 | 0.1444 | 0.4314 | 0.8637 | 0.0007 | 0.368 |
| 73 | 3.99 | 0.1445 | 0.5142 | 1.0559 | 0.0014 | 0.309 |
| 74 | 4.08 | 0.0503 | 0.2638 | 0.5680 | 0.0101 | 0.581 |
| 75 | 4.10 | 0.0883 | 0.2782 | 0.5613 | 0.0015 | 0.569 |
| 76 | 4.11 | 0.0545 | 0.2736 | 0.5876 | 0.0055 | 0.570 |
| 77 | 4.11 | 0.0696 | 0.2397 | 0.4905 | 0.0021 | 0.658 |
| 78 | 4.12 | 0.0539 | 0.2819 | 0.6126 | 0.0021 | 0.560 |
| 79 | 4.17 | 0.0685 | 0.3324 | 0.7118 | 0.0032 | 0.474 |
| 80 | 4.19 | 0.0856 | 0.2748 | 0.5562 | 0.0016 | 0.576 |
| 81 | 4.20 | 0.0819 | 0.2602 | 0.5256 | 0.0015 | 0.608 |
| 82 | 4.24 | 0.0999 | 0.2994 | 0.6000 | 0.0013 | 0.529 |
| 83 | 4.33 | 0.1011 | 0.3044 | 0.6105 | 0.0014 | 0.520 |
| 84 | 4.40 | 0.0631 | 0.1998 | 0.4032 | 0.0018 | 0.789 |
| 85 | 4.48 | 0.0735 | 0.2304 | 0.4646 | 0.0009 | 0.688 |
| 86 | 4.50 | 0.0489 | 0.1611 | 0.3271 | 0.0014 | 0.979 |
| 87 | 4.58 | 0.0505 | 0.1707 | 0.3475 | 0.0014 | 0.925 |
| 88 | 4.59 | 0.0470 | 0.1681 | 0.3447 | 0.0023 | 0.934 |
| 89 | 4.63 | 0.0573 | 0.1860 | 0.3768 | 0.0017 | 0.848 |
| 90 | 4.76 | 0.0397 | 0.1234 | 0.2487 | 0.0017 | 1.27 |
| 91 | 4.77 | 0.0507 | 0.1587 | 0.3201 | 0.0041 | 0.977 |
| 92 | 5.07 | 0.0905 | 0.2820 | 0.5682 | 0.0047 | 0.555 |
| 93 | 5.34 | 0.0509 | 0.1658 | 0.3359 | 0.0053 | 0.930 |
| 94 | 5.34 | 0.0810 | 0.2502 | 0.5037 | 0.0033 | 0.628 |
| 95 | 5.47 | 0.0743 | 0.2305 | 0.4646 | 0.0027 | 0.683 |
| 96 | 5.66 | 0.1168 | 0.3471 | 0.6957 | 0.0021 | 0.456 |
| 97 | 5.74 | 0.0457 | 0.1588 | 0.3262 | 0.0036 | 0.980 |
| 98 | 5.74 | 0.0464 | 0.1639 | 0.3374 | 0.0063 | 0.935 |
| 99 | 5.75 | 0.0834 | 0.2432 | 0.4867 | 0.0030 | 0.646 |
| 100 | 5.83 | 0.0495 | 0.1694 | 0.3469 | 0.0036 | 0.920 |
| 101 | 5.84 | 0.0428 | 0.1454 | 0.2977 | 0.0047 | 1.06 |
| 102 | 5.90 | 0.0931 | 0.3028 | 0.6142 | 0.0091 | 0.510 |
| 103 | 5.91 | 0.0498 | 0.1667 | 0.3401 | 0.0092 | 0.905 |
| 104 | 5.94 | 0.0573 | 0.1963 | 0.4016 | 0.0030 | 0.799 |
| 105 | 6.02 | 0.2023 | 0.6005 | 1.2022 | 0.0077 | 0.262 |
| 106 | 6.26 | 0.0585 | 0.1780 | 0.3587 | 0.0149 | 0.825 |
| 107 | 6.30 | 0.0532 | 0.1829 | 0.3743 | 0.0047 | 0.848 |
| 108 | 6.30 | 0.0489 | 0.1717 | 0.3524 | 0.0035 | 0.908 |
| 109 | 6.35 | 0.0879 | 0.2812 | 0.5710 | 0.0112 | 0.544 |
| 110 | 6.38 | 0.0809 | 0.2695 | 0.5492 | 0.0111 | 0.567 |
| 111 | 6.44 | 0.1655 | 0.5212 | 1.0533 | 0.0086 | 0.300 |
| 112 | 6.50 | 0.2737 | 0.8510 | 1.7111 | 0.0064 | 0.186 |
| 113 | 6.50 | 0.1121 | 0.3554 | 0.7210 | 0.0083 | 0.438 |
| 114 | 6.54 | 0.1172 | 0.3559 | 0.7176 | 0.0063 | 0.439 |
| 115 | 6.81 | 0.1274 | 0.3649 | 0.7309 | 0.0157 | 0.418 |
| 116 | 6.89 | 0.1255 | 0.3643 | 0.7309 | 0.0025 | 0.434 |
| 117 | 6.95 | 0.1468 | 0.4623 | 0.9323 | 0.0059 | 0.340 |
| 118 | 6.98 | 0.1073 | 0.3194 | 0.6427 | 0.0047 | 0.491 |
| 119 | 6.99 | 0.1062 | 0.3182 | 0.6412 | 0.0031 | 0.495 |
| 120 | 7.15 | 0.0866 | 0.2613 | 0.5264 | 0.0122 | 0.582 |
| 121 | 7.16 | 0.0899 | 0.2683 | 0.5400 | 0.0123 | 0.567 |
| 122 | 7.28 | 0.0950 | 0.2769 | 0.5553 | 0.0101 | 0.555 |
| 123 | 7.32 | 0.1366 | 0.3896 | 0.7792 | 0.0123 | 0.396 |
| 124 | 7.38 | 0.0851 | 0.2485 | 0.4986 | 0.0078 | 0.621 |
| 125 | 7.41 | 0.0976 | 0.3160 | 0.6429 | 0.0043 | 0.497 |
| 126 | 7.43 | 0.0724 | 0.2348 | 0.4772 | 0.0037 | 0.667 |
| 127 | 7.47 | 0.1369 | 0.3965 | 0.7948 | 0.0103 | 0.391 |
| 128 | 7.57 | 0.0848 | 0.2771 | 0.5646 | 0.0080 | 0.558 |
| 129 | 7.58 | 0.0929 | 0.2973 | 0.6037 | 0.0062 | 0.524 |
| 130 | 7.65 | 0.1080 | 0.4171 | 0.8663 | 0.0067 | 0.376 |
| 131 | 7.66 | 0.0970 | 0.3423 | 0.7034 | 0.0068 | 0.456 |
| 132 | 7.83 | 0.0589 | 0.1895 | 0.3843 | 0.0028 | 0.827 |
| 133 | 7.88 | 0.0696 | 0.2456 | 0.5050 | 0.0051 | 0.635 |
| 134 | 7.89 | 0.0742 | 0.2662 | 0.5483 | 0.0029 | 0.592 |
| 135 | 7.89 | 0.0638 | 0.2063 | 0.4185 | 0.0024 | 0.763 |
| 136 | 7.90 | 0.0599 | 0.1966 | 0.3993 | 0.0014 | 0.804 |
| 137 | 7.93 | 0.0537 | 0.1754 | 0.3561 | 0.0021 | 0.897 |
| 138 | 8.08 | 0.0678 | 0.2290 | 0.4661 | 0.0018 | 0.690 |
| 139 | 8.13 | 0.0672 | 0.2173 | 0.4401 | 0.0018 | 0.726 |
| 140 | 8.21 | 0.1371 | 0.4464 | 0.9114 | 0.0032 | 0.354 |
| 141 | 8.32 | 0.1250 | 0.5135 | 1.0761 | 0.0189 | 0.299 |
| 142 | 8.41 | 0.1581 | 0.5189 | 1.0610 | 0.0094 | 0.301 |
| 143 | 8.54 | 0.0930 | 0.3640 | 0.7582 | 0.0048 | 0.431 |
| 144 | 8.56 | 0.0877 | 0.3430 | 0.7146 | 0.0053 | 0.457 |
| 145 | 8.74 | 0.1864 | 0.6062 | 1.2362 | 0.0290 | 0.251 |
| 146 | 8.74 | 0.1744 | 0.5432 | 1.1021 | 0.0080 | 0.289 |
| 147 | 8.76 | 0.1769 | 0.5613 | 1.1411 | 0.0007 | 0.283 |
| 148 | 8.77 | 0.1334 | 0.4419 | 0.9039 | 0.0177 | 0.346 |
| 149 | 8.89 | 0.0814 | 0.2195 | 0.4349 | 0.0624 | 0.565 |
| 150 | 8.97 | 0.1884 | 0.4834 | 0.9511 | 0.0265 | 0.312 |
| 151 | 9.26 | 0.0709 | 0.1860 | 0.3676 | 0.0015 | 0.849 |
| 152 | 9.41 | 0.1297 | 0.3435 | 0.6793 | 0.0031 | 0.459 |
| 153 | 9.65 | 0.0829 | 0.2094 | 0.4113 | 0.0107 | 0.723 |
| 154 | 9.69 | 0.1025 | 0.2526 | 0.4945 | 0.0087 | 0.609 |
| 155 | 9.84 | 0.0856 | 0.2046 | 0.3988 | 0.0086 | 0.746 |
| 156 | 9.89 | 0.0866 | 0.2040 | 0.3967 | 0.0128 | 0.734 |
| 157 | 9.89 | 0.0843 | 0.1983 | 0.3856 | 0.0111 | 0.760 |
| 158 | 9.90 | 0.0698 | 0.1649 | 0.3209 | 0.0082 | 0.919 |
| 159 | 10.20 | 0.1362 | 0.3310 | 0.6463 | 0.0274 | 0.444 |
| 160 | 10.30 | 0.1359 | 0.3309 | 0.6456 | 0.0025 | 0.477 |
| 161 | 10.31 | 0.1715 | 0.4108 | 0.7995 | 0.0175 | 0.372 |
| 162 | 10.36 | 0.1034 | 0.2382 | 0.4613 | 0.0156 | 0.627 |
| 163 | 10.36 | 0.0970 | 0.2232 | 0.4322 | 0.0205 | 0.653 |
| 164 | 10.43 | 0.1047 | 0.2400 | 0.4645 | 0.0030 | 0.655 |
| 165 | 10.44 | 0.1174 | 0.2686 | 0.5197 | 0.0030 | 0.586 |
| 166 | 10.48 | 0.0882 | 0.2047 | 0.3967 | 0.0796 | 0.560 |
| 167 | 10.65 | 0.1168 | 0.2765 | 0.5370 | 0.0644 | 0.467 |
| 168 | 10.69 | 0.1354 | 0.3191 | 0.6194 | 0.0137 | 0.478 |
| 169 | 10.72 | 0.1254 | 0.2876 | 0.5564 | 0.0113 | 0.532 |
| 170 | 10.77 | 0.0830 | 0.1850 | 0.3564 | 0.0053 | 0.837 |
| 171 | 10.78 | 0.0900 | 0.2012 | 0.3877 | 0.0073 | 0.763 |
| 172 | 10.87 | 0.0766 | 0.1708 | 0.3291 | 0.0174 | 0.846 |
| 173 | 10.88 | 0.0893 | 0.1986 | 0.3825 | 0.0172 | 0.738 |
| 174 | 11.01 | 0.0972 | 0.2171 | 0.4183 | 0.0531 | 0.589 |
| 175 | 11.03 | 0.0832 | 0.1861 | 0.3587 | 0.0560 | 0.657 |
| 176 | 11.07 | 0.1132 | 0.2497 | 0.4803 | 0.0174 | 0.596 |
| 177 | 11.09 | 0.1056 | 0.2313 | 0.4444 | 0.0337 | 0.601 |
| 178 | 11.19 | 0.1327 | 0.2914 | 0.5601 | 0.0749 | 0.434 |
| 179 | 11.20 | 0.1306 | 0.2842 | 0.5455 | 0.0775 | 0.440 |
| 180 | 11.30 | 0.1815 | 0.4164 | 0.8051 | 0.0247 | 0.361 |
| 181 | 11.65 | 0.0669 | 0.1436 | 0.2749 | 0.0004 | 1.11 |
| 182 | 11.68 | 0.0668 | 0.1435 | 0.2747 | 0.0000 | 1.11 |
| 183 | 11.68 | 0.0676 | 0.1454 | 0.2784 | 0.0000 | 1.09 |
| 184 | 11.71 | 0.4592 | 0.9853 | 1.8857 | 0.0000 | 0.162 |
| 185 | 11.72 | 0.0904 | 0.1983 | 0.3807 | 0.0044 | 0.785 |
| 186 | 11.73 | 0.4964 | 1.0628 | 2.0334 | 0.0001 | 0.150 |
| 187 | 11.77 | 0.4603 | 0.9863 | 1.8871 | 0.0000 | 0.161 |
| 188 | 11.96 | 0.5149 | 1.1048 | 2.1135 | 0.0240 | 0.141 |
| 189 | 12.03 | 0.3907 | 0.8362 | 1.5989 | 0.0360 | 0.182 |
| 190 | 12.06 | 0.3759 | 0.8023 | 1.5334 | 0.0376 | 0.189 |
| 191 | 12.11 | 0.4575 | 0.9711 | 1.8545 | 0.0375 | 0.158 |
| 192 | 12.20 | 0.4081 | 0.8581 | 1.6364 | 0.0591 | 0.174 |

Over the whole mesh at 300 K, with the branches numbered by frequency and the means weighted by heat capacity:

| Branch | Mean THz | Heat capacity (kJ/(m³ K)) | Mean speed (km/s) | Mean width (THz) | Particle conductivity (mW/(m K)) |
| --- | --- | --- | --- | --- | --- |
| 1 | 0.59 | 11.9 | 0.616 | 0.3916 | 1.3 |
| 2 | 0.63 | 14.1 | 0.493 | 0.1691 | 16.3 |
| 3 | 0.79 | 14.1 | 0.637 | 0.1545 | 4.2 |
| 4 | 1.00 | 14.2 | 0.343 | 0.1483 | 3.0 |
| 5 | 1.07 | 14.2 | 0.561 | 0.1593 | 17.9 |
| 6 | 1.21 | 14.2 | 0.630 | 0.1779 | 5.9 |
| 7 | 1.28 | 14.2 | 0.631 | 0.1650 | 16.6 |
| 8 | 1.38 | 14.2 | 0.563 | 0.1903 | 3.3 |
| 9 | 1.45 | 14.2 | 0.497 | 0.1838 | 1.8 |
| 10 | 1.54 | 14.2 | 0.656 | 0.1817 | 3.6 |
| 11 | 1.58 | 14.2 | 0.546 | 0.1983 | 3.9 |
| 12 | 1.65 | 14.2 | 0.537 | 0.1827 | 3.2 |
| 13 | 1.72 | 14.2 | 0.680 | 0.1706 | 6.2 |
| 14 | 1.78 | 14.2 | 0.666 | 0.1850 | 5.8 |
| 15 | 1.82 | 14.2 | 0.530 | 0.1284 | 3.0 |
| 16 | 1.85 | 14.2 | 0.606 | 0.1006 | 7.8 |
| 17 | 1.89 | 14.2 | 0.506 | 0.1628 | 2.4 |
| 18 | 1.95 | 14.2 | 0.573 | 0.1818 | 2.2 |
| 19 | 1.99 | 14.1 | 0.506 | 0.2069 | 2.3 |
| 20 | 2.05 | 14.1 | 0.517 | 0.1581 | 2.4 |
| 21 | 2.08 | 14.1 | 0.477 | 0.1335 | 2.1 |
| 22 | 2.14 | 14.1 | 0.459 | 0.1813 | 1.6 |
| 23 | 2.18 | 14.1 | 0.435 | 0.1912 | 1.3 |
| 24 | 2.24 | 14.1 | 0.513 | 0.2040 | 1.8 |
| 25 | 2.30 | 14.1 | 0.388 | 0.2043 | 1.0 |
| 26 | 2.36 | 14.1 | 0.487 | 0.2526 | 1.6 |
| 27 | 2.41 | 14.1 | 0.484 | 0.2745 | 1.2 |
| 28 | 2.46 | 14.1 | 0.399 | 0.2321 | 1.1 |
| 29 | 2.52 | 14.1 | 0.527 | 0.2505 | 1.7 |
| 30 | 2.59 | 14.1 | 0.539 | 0.2173 | 1.7 |
| 31 | 2.63 | 14.1 | 0.535 | 0.2012 | 1.5 |
| 32 | 2.69 | 14.0 | 0.520 | 0.2584 | 1.8 |
| 33 | 2.74 | 14.0 | 0.478 | 0.2516 | 1.2 |
| 34 | 2.80 | 14.0 | 0.517 | 0.2364 | 1.3 |
| 35 | 2.84 | 14.0 | 0.465 | 0.2156 | 1.2 |
| 36 | 2.88 | 14.0 | 0.505 | 0.1916 | 1.3 |
| 37 | 2.94 | 14.0 | 0.475 | 0.1928 | 1.4 |
| 38 | 2.97 | 14.0 | 0.459 | 0.1998 | 1.2 |
| 39 | 3.01 | 14.0 | 0.590 | 0.1973 | 1.6 |
| 40 | 3.05 | 14.0 | 0.426 | 0.1982 | 0.8 |
| 41 | 3.09 | 14.0 | 0.477 | 0.1891 | 1.2 |
| 42 | 3.13 | 14.0 | 0.528 | 0.1927 | 1.3 |
| 43 | 3.16 | 14.0 | 0.507 | 0.1851 | 1.3 |
| 44 | 3.19 | 14.0 | 0.553 | 0.2067 | 1.5 |
| 45 | 3.23 | 14.0 | 0.587 | 0.1848 | 1.7 |
| 46 | 3.28 | 13.9 | 0.582 | 0.1937 | 1.8 |
| 47 | 3.31 | 13.9 | 0.469 | 0.2078 | 1.2 |
| 48 | 3.35 | 13.9 | 0.540 | 0.1973 | 1.9 |
| 49 | 3.39 | 13.9 | 0.546 | 0.1955 | 2.4 |
| 50 | 3.44 | 13.9 | 0.476 | 0.1922 | 1.2 |
| 51 | 3.47 | 13.9 | 0.505 | 0.1955 | 2.4 |
| 52 | 3.49 | 13.9 | 0.363 | 0.1924 | 0.7 |
| 53 | 3.53 | 13.9 | 0.448 | 0.1827 | 1.4 |
| 54 | 3.55 | 13.9 | 0.376 | 0.1991 | 0.9 |
| 55 | 3.59 | 13.9 | 0.226 | 0.2099 | 0.3 |
| 56 | 3.62 | 13.9 | 0.307 | 0.1866 | 0.7 |
| 57 | 3.64 | 13.9 | 0.284 | 0.1911 | 0.4 |
| 58 | 3.68 | 13.9 | 0.421 | 0.2152 | 1.6 |
| 59 | 3.72 | 13.9 | 0.369 | 0.2498 | 0.8 |
| 60 | 3.76 | 13.8 | 0.309 | 0.2052 | 0.7 |
| 61 | 3.80 | 13.8 | 0.241 | 0.2130 | 0.3 |
| 62 | 3.83 | 13.8 | 0.195 | 0.2541 | 0.2 |
| 63 | 3.89 | 13.8 | 0.343 | 0.2309 | 0.6 |
| 64 | 3.92 | 13.8 | 0.324 | 0.2060 | 0.8 |
| 65 | 3.95 | 13.8 | 0.407 | 0.2055 | 0.9 |
| 66 | 3.98 | 13.8 | 0.453 | 0.2027 | 1.3 |
| 67 | 4.02 | 13.8 | 0.466 | 0.2023 | 1.0 |
| 68 | 4.06 | 13.8 | 0.336 | 0.2421 | 0.6 |
| 69 | 4.10 | 13.8 | 0.404 | 0.2304 | 0.9 |
| 70 | 4.15 | 13.8 | 0.405 | 0.2089 | 0.9 |
| 71 | 4.19 | 13.7 | 0.461 | 0.2195 | 1.0 |
| 72 | 4.22 | 13.7 | 0.324 | 0.2520 | 0.6 |
| 73 | 4.27 | 13.7 | 0.421 | 0.2169 | 1.1 |
| 74 | 4.30 | 13.7 | 0.504 | 0.2071 | 1.4 |
| 75 | 4.36 | 13.7 | 0.400 | 0.2169 | 1.2 |
| 76 | 4.39 | 13.7 | 0.415 | 0.1865 | 1.4 |
| 77 | 4.43 | 13.7 | 0.520 | 0.1816 | 1.5 |
| 78 | 4.49 | 13.7 | 0.662 | 0.1812 | 2.5 |
| 79 | 4.53 | 13.7 | 0.485 | 0.1814 | 1.5 |
| 80 | 4.57 | 13.6 | 0.509 | 0.2116 | 1.4 |
| 81 | 4.65 | 13.6 | 0.629 | 0.1763 | 2.4 |
| 82 | 4.68 | 13.6 | 0.741 | 0.1896 | 4.1 |
| 83 | 4.73 | 13.6 | 0.605 | 0.1913 | 2.2 |
| 84 | 4.80 | 13.6 | 0.567 | 0.2108 | 1.8 |
| 85 | 4.88 | 13.6 | 0.545 | 0.1845 | 2.1 |
| 86 | 4.92 | 13.6 | 0.490 | 0.2006 | 2.3 |
| 87 | 5.02 | 13.5 | 0.581 | 0.2071 | 1.6 |
| 88 | 5.04 | 13.5 | 0.628 | 0.2104 | 1.6 |
| 89 | 5.14 | 13.5 | 0.671 | 0.2453 | 2.1 |
| 90 | 5.20 | 13.5 | 0.720 | 0.1969 | 2.4 |
| 91 | 5.23 | 13.5 | 0.867 | 0.2086 | 4.3 |
| 92 | 5.33 | 13.4 | 0.970 | 0.2123 | 5.2 |
| 93 | 5.46 | 13.4 | 0.401 | 0.2534 | 1.4 |
| 94 | 5.53 | 13.4 | 0.518 | 0.2343 | 1.5 |
| 95 | 5.62 | 13.3 | 0.546 | 0.2245 | 1.6 |
| 96 | 5.67 | 13.3 | 0.584 | 0.2119 | 1.9 |
| 97 | 5.73 | 13.3 | 0.368 | 0.2635 | 0.8 |
| 98 | 5.81 | 13.3 | 0.676 | 0.2171 | 2.2 |
| 99 | 5.85 | 13.3 | 0.594 | 0.6571 | 1.4 |
| 100 | 5.88 | 13.3 | 0.568 | 0.2291 | 1.8 |
| 101 | 5.94 | 13.2 | 0.574 | 0.2427 | 1.2 |
| 102 | 6.01 | 13.2 | 0.510 | 0.2228 | 1.3 |
| 103 | 6.13 | 13.2 | 0.533 | 0.2561 | 1.4 |
| 104 | 6.18 | 13.2 | 0.559 | 0.2530 | 1.4 |
| 105 | 6.22 | 13.1 | 0.428 | 0.2876 | 0.8 |
| 106 | 6.28 | 13.1 | 0.428 | 0.2554 | 0.7 |
| 107 | 6.32 | 13.1 | 0.433 | 0.2769 | 0.8 |
| 108 | 6.35 | 13.1 | 0.502 | 0.2460 | 1.0 |
| 109 | 6.38 | 13.1 | 0.404 | 0.2280 | 0.9 |
| 110 | 6.48 | 13.1 | 0.359 | 0.2857 | 0.7 |
| 111 | 6.55 | 13.0 | 0.358 | 0.2760 | 0.5 |
| 112 | 6.62 | 13.0 | 0.468 | 0.3179 | 0.7 |
| 113 | 6.67 | 13.0 | 0.483 | 0.2877 | 0.9 |
| 114 | 6.73 | 13.0 | 0.676 | 0.3237 | 3.0 |
| 115 | 6.83 | 12.9 | 0.558 | 0.2389 | 2.6 |
| 116 | 6.87 | 12.9 | 0.570 | 0.2640 | 2.6 |
| 117 | 6.92 | 12.9 | 0.408 | 0.2528 | 0.7 |
| 118 | 6.97 | 12.9 | 0.567 | 0.2854 | 2.1 |
| 119 | 7.06 | 12.8 | 0.479 | 0.2315 | 1.1 |
| 120 | 7.10 | 12.8 | 0.451 | 0.2561 | 0.9 |
| 121 | 7.16 | 12.8 | 0.327 | 0.2640 | 0.5 |
| 122 | 7.22 | 12.8 | 0.406 | 0.2629 | 0.7 |
| 123 | 7.28 | 12.8 | 0.329 | 0.3844 | 0.3 |
| 124 | 7.32 | 12.7 | 0.296 | 0.2558 | 0.4 |
| 125 | 7.35 | 12.7 | 0.299 | 0.2966 | 0.3 |
| 126 | 7.42 | 12.7 | 0.419 | 0.2922 | 0.7 |
| 127 | 7.46 | 12.7 | 0.615 | 0.3320 | 1.1 |
| 128 | 7.51 | 12.7 | 0.424 | 0.2960 | 0.5 |
| 129 | 7.56 | 12.6 | 0.349 | 0.2839 | 0.5 |
| 130 | 7.62 | 12.6 | 0.463 | 0.3371 | 0.6 |
| 131 | 7.68 | 12.6 | 0.375 | 0.2854 | 0.5 |
| 132 | 7.76 | 12.6 | 0.383 | 0.2442 | 0.6 |
| 133 | 7.83 | 12.5 | 0.470 | 0.2719 | 0.7 |
| 134 | 7.99 | 12.5 | 0.406 | 0.2657 | 0.7 |
| 135 | 8.08 | 12.4 | 0.473 | 0.2995 | 0.6 |
| 136 | 8.14 | 12.4 | 0.442 | 0.3049 | 0.7 |
| 137 | 8.17 | 12.4 | 0.462 | 0.3604 | 0.7 |
| 138 | 8.30 | 12.3 | 0.339 | 0.3303 | 0.4 |
| 139 | 8.34 | 12.3 | 0.320 | 0.3542 | 0.2 |
| 140 | 8.41 | 12.3 | 0.316 | 0.3363 | 0.3 |
| 141 | 8.44 | 12.3 | 0.315 | 0.3435 | 0.3 |
| 142 | 8.51 | 12.3 | 0.354 | 0.3281 | 0.3 |
| 143 | 8.57 | 12.2 | 0.291 | 0.3549 | 0.2 |
| 144 | 8.60 | 12.2 | 0.317 | 0.3510 | 0.2 |
| 145 | 8.70 | 12.2 | 0.301 | 0.3910 | 0.3 |
| 146 | 8.78 | 12.1 | 0.275 | 0.3768 | 0.2 |
| 147 | 8.91 | 12.1 | 0.307 | 0.3524 | 0.2 |
| 148 | 8.99 | 12.0 | 0.498 | 0.4302 | 0.7 |
| 149 | 9.02 | 12.0 | 0.290 | 0.4071 | 0.2 |
| 150 | 9.04 | 12.0 | 0.377 | 0.3917 | 0.4 |
| 151 | 9.16 | 12.0 | 0.436 | 0.2830 | 1.1 |
| 152 | 9.28 | 11.9 | 0.453 | 0.3644 | 1.1 |
| 153 | 9.43 | 11.8 | 0.344 | 0.2869 | 0.6 |
| 154 | 9.46 | 11.8 | 0.370 | 0.2765 | 0.6 |
| 155 | 9.56 | 11.8 | 0.474 | 0.2412 | 0.9 |
| 156 | 9.62 | 11.8 | 0.351 | 0.2620 | 0.3 |
| 157 | 9.66 | 11.7 | 0.343 | 0.2501 | 0.4 |
| 158 | 9.68 | 11.7 | 0.350 | 0.2514 | 0.4 |
| 159 | 9.96 | 11.6 | 0.781 | 0.2943 | 2.8 |
| 160 | 9.99 | 11.6 | 0.816 | 0.3055 | 3.1 |
| 161 | 10.01 | 11.6 | 0.740 | 0.3227 | 2.6 |
| 162 | 10.03 | 11.6 | 0.753 | 0.2709 | 2.6 |
| 163 | 10.11 | 11.5 | 0.354 | 0.2905 | 0.4 |
| 164 | 10.13 | 11.5 | 0.361 | 0.2811 | 0.4 |
| 165 | 10.21 | 11.5 | 0.393 | 0.2988 | 0.5 |
| 166 | 10.27 | 11.4 | 0.459 | 0.2725 | 0.9 |
| 167 | 10.33 | 11.4 | 0.502 | 0.2948 | 0.9 |
| 168 | 10.36 | 11.4 | 0.500 | 0.2837 | 1.0 |
| 169 | 10.47 | 11.4 | 0.422 | 0.4070 | 0.5 |
| 170 | 10.65 | 11.3 | 0.310 | 0.4286 | 0.3 |
| 171 | 10.69 | 11.2 | 0.287 | 0.3845 | 0.3 |
| 172 | 10.90 | 11.1 | 0.256 | 0.3403 | 0.2 |
| 173 | 10.94 | 11.1 | 0.210 | 0.3732 | 0.1 |
| 174 | 11.00 | 11.1 | 0.196 | 0.3476 | 0.1 |
| 175 | 11.07 | 11.1 | 0.268 | 0.2943 | 0.2 |
| 176 | 11.09 | 11.0 | 0.285 | 0.3143 | 0.2 |
| 177 | 11.12 | 11.0 | 0.306 | 0.3189 | 0.2 |
| 178 | 11.15 | 11.0 | 0.279 | 0.3177 | 0.2 |
| 179 | 11.18 | 11.0 | 0.224 | 0.3118 | 0.1 |
| 180 | 11.22 | 11.0 | 0.220 | 0.3572 | 0.1 |
| 181 | 11.29 | 10.9 | 0.261 | 0.3176 | 0.4 |
| 182 | 11.30 | 10.9 | 0.300 | 0.3495 | 0.4 |
| 183 | 11.33 | 10.9 | 0.308 | 0.3302 | 0.5 |
| 184 | 11.37 | 10.9 | 0.313 | 0.3321 | 0.3 |
| 185 | 12.18 | 10.5 | 0.416 | 0.8892 | 0.2 |
| 186 | 12.20 | 10.5 | 0.408 | 0.9286 | 0.2 |
| 187 | 12.24 | 10.5 | 0.403 | 0.9907 | 0.1 |
| 188 | 12.31 | 10.4 | 0.495 | 0.8470 | 0.3 |
| 189 | 12.45 | 10.4 | 0.699 | 0.8085 | 0.5 |
| 190 | 12.47 | 10.3 | 0.748 | 0.7490 | 0.6 |
| 191 | 12.51 | 10.3 | 0.863 | 0.8076 | 0.7 |
| 192 | 12.58 | 10.3 | 0.724 | 0.9002 | 0.4 |

The heat capacity comes to 2.49 MJ/(m³ K), and the last column to 0.300 W/(m K). The mean mode moves at 0.47 km/s and has a width of 0.27 THz, against a mean spacing between branches of 13.23/192 = 0.069 THz. Weighted by the particle conductivity, the median speed is 1.12 km/s, the median lifetime 0.94 ps and the median mean free path 1.1 nm.

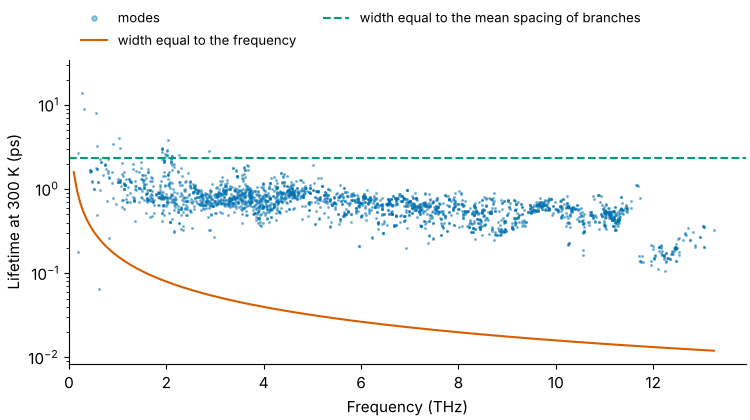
The lifetimes at 300 K of 2,500 modes of S21, picked at random from the mesh's distinct wave vectors. Modes below the dashed line overlap their neighbours, as do some above it where branches crowd. Below the solid line a mode would hardly oscillate, and 2 of those drawn lie there.

#### The conductivity

Conductivities are in W/(m K). x, y and z are the Cartesian axes in which the conventional cell's unit vectors are a = (1.000, 0.000, 0.000), b = (0.001, 1.000, −0.003), c = (0.031, 0.021, 0.999).

| T (K) | xx | yy | zz | yz | xz | xy | Mean as particles | Mean between branches | Mean in total | Width ÷ frequency, capped at 100%, mean by heat capacity |
| --- | --- | --- | --- | --- | --- | --- | --- | --- | --- | --- |
| 50 | 1.155 | 1.327 | 1.197 | 0.034 | −0.095 | 0.007 | 1.124 | 0.102 | 1.227 | 1.4% |
| 100 | 1.009 | 1.206 | 0.722 | −0.008 | −0.044 | 0.008 | 0.730 | 0.249 | 0.979 | 2.2% |
| 150 | 0.904 | 1.102 | 0.610 | −0.022 | −0.029 | 0.007 | 0.542 | 0.330 | 0.872 | 3.0% |
| 200 | 0.829 | 1.015 | 0.563 | −0.030 | −0.022 | 0.007 | 0.428 | 0.374 | 0.802 | 3.9% |
| 300 | 0.732 | 0.892 | 0.521 | −0.038 | −0.015 | 0.006 | 0.300 | 0.416 | 0.715 | 5.7% |
| 400 | 0.673 | 0.815 | 0.500 | −0.043 | −0.012 | 0.005 | 0.229 | 0.434 | 0.663 | 7.5% |
| 500 | 0.634 | 0.762 | 0.487 | −0.046 | −0.010 | 0.005 | 0.185 | 0.442 | 0.628 | 9.3% |
| 600 | 0.605 | 0.724 | 0.477 | −0.048 | −0.009 | 0.005 | 0.155 | 0.447 | 0.602 | 11.1% |
| 750 | 0.574 | 0.681 | 0.465 | −0.049 | −0.007 | 0.004 | 0.125 | 0.448 | 0.573 | 13.8% |
| 900 | 0.551 | 0.649 | 0.455 | −0.049 | −0.006 | 0.004 | 0.105 | 0.447 | 0.552 | 16.5% |

At 300 K the principal values are 0.516, 0.733 and 0.897, and the terms between branches give 58% of the mean. From 300 to 600 K the mean goes as T to the power −0.25, where particles with a classical heat capacity would give −1. The value at 50 K hangs on few modes, and is the least sure.

With the heat capacity C, the mean conductivity gives the diffusivity κ/C, which sets how fast a change of temperature spreads, and the effusivity √(κC), which sets how much heat a surface takes up.

| T (K) | κ (W/(m K)) | C (MJ/(m³ K)) | Diffusivity (mm²/s) | Effusivity (W √s/(m² K)) |
| --- | --- | --- | --- | --- |
| 100 | 0.979 | 1.50 | 0.654 | 1210 |
| 300 | 0.715 | 2.49 | 0.287 | 1330 |
| 600 | 0.602 | 2.67 | 0.226 | 1270 |

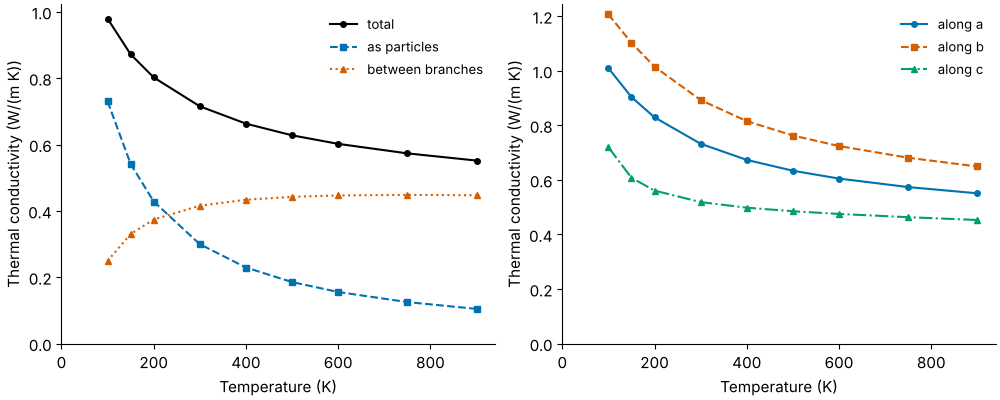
The lattice's thermal conductivity of S21, from the first run (on a mesh, with Lorentzian lines), as the mean over directions with its two parts (left), and in total along the conventional cell's axes (right).

#### Which phonons carry it

| Frequency (THz) | Particle conductivity at 300 K (mW/(m K)) |
| --- | --- |
| 0.00 to 0.66 | 49.2 |
| 0.66 to 1.32 | 27.7 |
| 1.32 to 1.99 | 34.6 |
| 1.99 to 2.65 | 20.9 |
| 2.65 to 3.31 | 22.6 |
| 3.31 to 3.97 | 16.1 |
| 3.97 to 4.64 | 23.8 |
| 4.64 to 5.30 | 20.4 |
| 5.30 to 5.96 | 18.3 |
| 5.96 to 6.62 | 9.1 |
| 6.62 to 7.29 | 15.8 |
| 7.29 to 7.95 | 7.7 |
| 7.95 to 8.61 | 3.5 |
| 8.61 to 9.27 | 5.1 |
| 9.27 to 9.93 | 8.1 |
| 9.93 to 10.60 | 10.1 |
| 10.60 to 11.26 | 2.0 |
| 11.26 to 11.92 | 1.4 |
| 11.92 to 12.58 | 1.8 |
| 12.58 to 13.25 | 1.2 |

| Mean free path up to (nm) | Share of the particle conductivity |
| --- | --- |
| 0.12 | 0.7% |
| 0.24 | 4.6% |
| 0.48 | 17.5% |
| 0.96 | 43.9% |
| 1.9 | 68.6% |
| 3.9 | 78.3% |
| 7.7 | 82.9% |
| 15 | 84.6% |
| 31 | 85.2% |
| 62 | 95.1% |

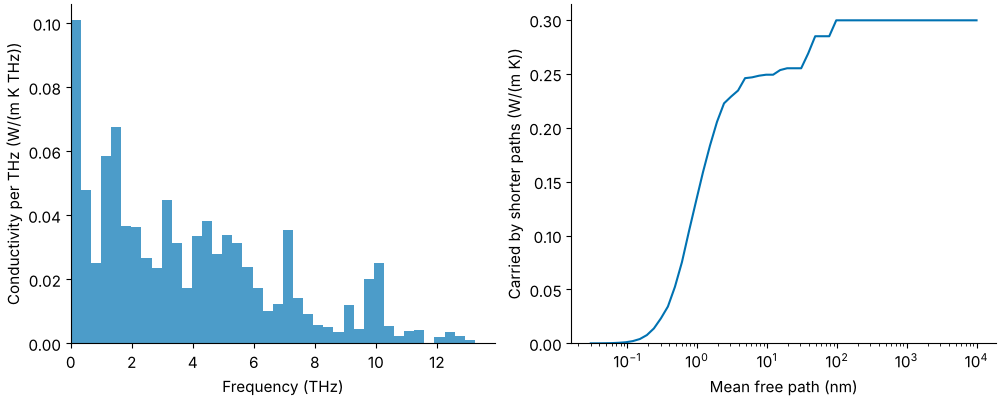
Which phonons of S21 carry the particle part of the conductivity at 300 K, by frequency (left) and accumulated over mean free path (right). Half of it comes from under 3.2 THz, and half from paths shorter than 1.1 nm.

Walls a distance L apart add a rate of about v/L to each mode. This is the mean conductivity with them, taking the terms between branches as unchanged, beside that of an isotopically pure crystal.

| T (K) | Large crystal | L = 10 nm | L = 30 nm | L = 100 nm | L = 1,000 nm | No isotopes |
| --- | --- | --- | --- | --- | --- | --- |
| 100 | 0.979 | 0.673 | 0.779 | 0.863 | 0.956 | 1.00 |
| 300 | 0.715 | 0.648 | 0.675 | 0.696 | 0.712 | 0.720 |
| 600 | 0.602 | 0.578 | 0.589 | 0.596 | 0.601 | 0.603 |

#### Convergence

At 300 K, as means over directions in W/(m K):

| Run | Wave vectors | Range of the constants (Å) | As particles | Between branches | Total |
| --- | --- | --- | --- | --- | --- |
| Main | 90 | 5.22 | 0.300 | 0.416 | 0.715 |
| Coarser mesh | 30 | 5.22 | 0.245 | 0.413 | 0.658 |
| Coarser mesh and shorter range | 30 | 4.28 | 0.246 | 0.413 | 0.659 |

The runs' differences give an error bar on the mean at 300 K. Where the finer mesh gives more, what a mesh misses is taken to go as its spacing.

| Source | Arithmetic | Change (W/(m K)) |
| --- | --- | --- |
| Mesh, carried on to an endless one | (0.715 − 0.658)/(∛(90/30) − 1) | 0.129 |
| Range of the constants | 0.659 − 0.658 | 0.001 |

The root of the sum of their squares is 0.129 W/(m K).

A finite mesh misses the longest sound waves, and relaxation times treat collisions that keep the crystal momentum as if they resisted the flow. Both tend to make the value too low, and leaving out four-phonon scattering and defects makes it too high.

### The polymorph's values

At 300 K the mean is 0.72 ± 0.13 W/(m K). That bar is the mean's alone, and covers the mesh and the range of the third-order constants, but those constants weren't tested against DFT for S21. It doesn't cover the harmonic supercell's size, four-phonon scattering, the shift of frequencies with temperature or defects, which may matter more.

At 300 K S21 conducts 0.732, 0.893 and 0.518 W/(m K) along its conventional axes a, b and c. Half of its particle part comes from mean free paths under 1.1 nm, and grains of 30 nm would bring the mean down to 0.675 W/(m K).

This is the lattice's part alone. If it is a metal, as in the DFT that relaxed it, the electrons carry heat too and scatter the phonons, and both are left out. With the force constants interpolated between the supercell's own wave vectors, S21 has imaginary modes down to 0.56i THz, which are left out of any sum that meets them. At q = (1/2, 1/2, 0) in the conventional cell's reciprocal axes, interpolation gives 0.56i THz, and a supercell that holds that wave vector gives 0.58i THz. So the structure may distort when cold, and values that hang on the lowest modes are unsure. The potential has no spins, so magnetic order, its heat capacity and its coupling to the lattice are left out. In S21 40% of the rms force at 600 K isn't harmonic, so its values at that temperature and above are rough. No separate long-range electric term is added to the phonons, so the splitting of longitudinal from transverse optical modes is missing at Γ and rough near it. The values are for a perfect crystal, and assume that the phase survives at each temperature.

The mesh misses the longest sound waves, which its part of the bar doesn't cover. In other structures that left the conductivity too low as a rule, most of all when cold. The Lorentzian lines also overstate the terms between branches, by up to 2% of the mean at 300 K in a rough test with damped oscillators, and by more when hot.



## Inelastic neutron scattering of polymorph S21

The phonons here are calculated in the learned interatomic potential that was used for the structure search.

A neutron that creates a phonon loses that phonon's energy, so the scattering at each momentum transfer Q maps the spectrum. For one mode of angular frequency ω and eigenvector e, the strength is |Σ b·exp(−Q·U·Q/2)·(Q·e)/√m|²·(n + 1)·ħ/(2ω). Σ runs over the primitive cell's N atoms, b is the natural element's coherent scattering length in pymatgen's table, U the atom's mean square displacement, m its mass and n the mode's occupation. The dynamical matrix is taken at Q with the atoms' positions in its phases, so e already holds the phase factor through which the atoms interfere. S(Q, E) is the sum of the strengths in an energy bin, averaged over the directions of Q, and divided by N and by the bin's width. Modes under 0.1 THz are left out.

### Polymorph S21

The phonons are the learned potential's, from a supercell of 3584 atoms. In each of 40 shells of Q, 0.25 1/Å thick, 100 vectors were drawn at random. The table gives S(Q, E) in thousandths of fm² per meV and atom, averaged over ranges of Q in 1/Å. Empty rows are skipped. Below the optical modes the scattering comes from few of the vectors, and is the least sure. Warming fills the low modes, but its thermal factor also weakens every one-phonon line, so the warm spectrum can lie under the cold one at high energies.

| Energy (meV) | 20 K, Q 0 to 2 | 20 K, Q 2 to 4 | 20 K, Q 4 to 6 | 20 K, Q 6 to 8 | 20 K, Q 8 to 10 | 300 K, Q 2 to 10 |
| --- | --- | --- | --- | --- | --- | --- |
| 0.0 to 1.4 | 0.9 | 2.2 | 4.9 | 5.9 | 44.4 | 82.3 |
| 1.4 to 2.8 | 0.7 | 13.7 | 32.5 | 62.4 | 121.4 | 231.5 |
| 2.8 to 4.3 | 0.7 | 15.7 | 33.9 | 52.4 | 75.8 | 148.6 |
| 4.3 to 5.7 | 0.9 | 16.6 | 41.2 | 74.4 | 108.0 | 180.3 |
| 5.7 to 7.1 | 1.3 | 23.2 | 54.5 | 98.1 | 144.9 | 211.7 |
| 7.1 to 8.5 | 1.9 | 34.2 | 83.2 | 144.8 | 232.3 | 300.6 |
| 8.5 to 10.0 | 2.1 | 36.7 | 88.6 | 154.1 | 243.8 | 289.2 |
| 10.0 to 11.4 | 2.2 | 40.1 | 94.3 | 173.0 | 288.2 | 298.8 |
| 11.4 to 12.8 | 2.0 | 39.0 | 84.3 | 148.0 | 243.2 | 238.8 |
| 12.8 to 14.2 | 2.3 | 42.4 | 95.8 | 173.0 | 278.1 | 257.4 |
| 14.2 to 15.6 | 2.8 | 50.2 | 115.0 | 207.9 | 323.0 | 288.2 |
| 15.6 to 17.1 | 3.1 | 53.0 | 122.6 | 216.6 | 357.1 | 293.3 |
| 17.1 to 18.5 | 2.5 | 36.4 | 86.0 | 162.9 | 253.7 | 197.1 |
| 18.5 to 19.9 | 2.5 | 30.2 | 71.6 | 133.5 | 213.8 | 156.6 |
| 19.9 to 21.3 | 2.3 | 26.4 | 62.1 | 110.9 | 177.6 | 126.7 |
| 21.3 to 22.8 | 2.1 | 22.3 | 54.2 | 99.3 | 147.4 | 104.8 |
| 22.8 to 24.2 | 2.2 | 23.0 | 49.9 | 102.5 | 166.1 | 105.7 |
| 24.2 to 25.6 | 2.8 | 23.2 | 56.4 | 104.8 | 180.3 | 109.0 |
| 25.6 to 27.0 | 2.6 | 20.3 | 49.4 | 91.2 | 146.4 | 89.4 |
| 27.0 to 28.5 | 2.2 | 16.6 | 44.2 | 80.1 | 129.6 | 76.9 |
| 28.5 to 29.9 | 2.4 | 16.8 | 40.5 | 80.0 | 138.8 | 76.6 |
| 29.9 to 31.3 | 2.8 | 16.7 | 45.9 | 84.6 | 140.1 | 77.8 |
| 31.3 to 32.7 | 1.9 | 10.4 | 29.9 | 52.1 | 80.2 | 46.3 |
| 32.7 to 34.1 | 1.3 | 8.4 | 22.6 | 43.0 | 61.9 | 36.1 |
| 34.1 to 35.6 | 2.2 | 10.8 | 32.8 | 59.9 | 90.3 | 50.6 |
| 35.6 to 37.0 | 1.7 | 7.6 | 22.9 | 44.2 | 63.7 | 35.5 |
| 37.0 to 38.4 | 1.7 | 6.1 | 18.6 | 37.2 | 54.6 | 29.5 |
| 38.4 to 39.8 | 1.4 | 5.5 | 16.3 | 34.1 | 49.4 | 26.4 |
| 39.8 to 41.3 | 1.8 | 5.9 | 20.3 | 35.0 | 52.1 | 28.3 |
| 41.3 to 42.7 | 2.2 | 5.9 | 19.5 | 39.1 | 49.3 | 27.7 |
| 42.7 to 44.1 | 1.5 | 4.2 | 14.7 | 29.0 | 37.6 | 20.7 |
| 44.1 to 45.5 | 1.6 | 4.4 | 15.1 | 29.6 | 39.8 | 21.1 |
| 45.5 to 46.9 | 3.4 | 7.1 | 29.2 | 55.9 | 70.9 | 38.6 |
| 46.9 to 48.4 | 0.7 | 1.5 | 6.2 | 10.0 | 13.3 | 7.5 |
| 48.4 to 49.8 | 0.6 | 1.1 | 3.6 | 6.8 | 8.9 | 4.8 |
| 49.8 to 51.2 | 1.2 | 2.4 | 10.1 | 17.4 | 24.2 | 12.5 |
| 51.2 to 52.6 | 0.8 | 2.0 | 7.7 | 15.2 | 19.7 | 10.4 |
| 52.6 to 54.1 | 0.6 | 0.5 | 4.0 | 6.6 | 9.3 | 4.7 |
| 54.1 to 55.5 | 0.3 | 0.2 | 1.5 | 1.9 | 2.6 | 1.4 |

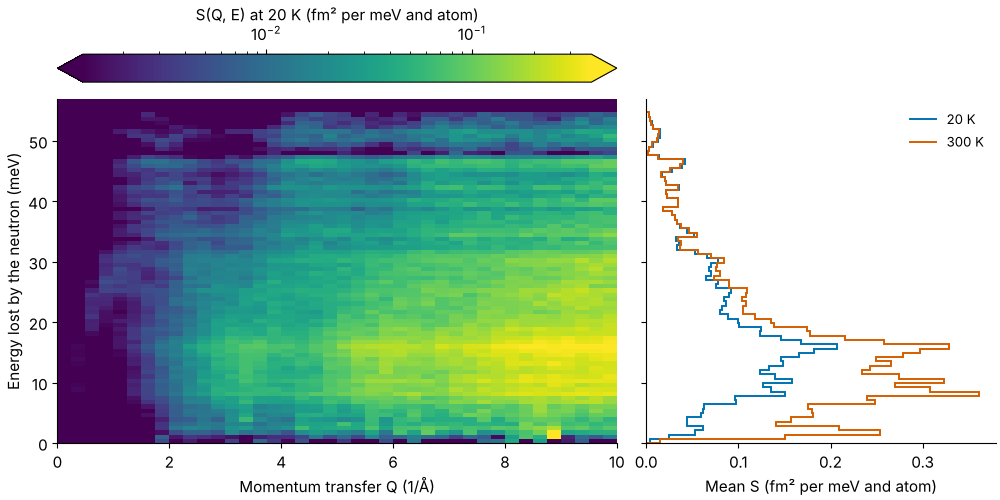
The coherent one-phonon scattering by a powder of S21 at 20 K (left, on a logarithmic scale), and its mean over Q from 2 to 10 1/Å at two temperatures (right). The speckle comes from sampling 100 vectors in each shell of Q.

These are the peaks of the mean spectrum at 20 K. A peak is a bin, 0.71 meV wide, that stands over three combined standard errors above the dip between it and any higher one. The search starts after the first bin that lies wholly above 0.1 THz, and at most the ten highest are listed.

| Energy (meV) | THz | S (fm² per meV and atom) | Standard error of S over ten batches of directions |
| --- | --- | --- | --- |
| 2.5 | 0.60 | 0.0618 | ±0.0024 |
| 8.2 | 1.98 | 0.1504 | ±0.0029 |
| 10.3 | 2.49 | 0.1584 | ±0.0031 |
| 16.0 | 3.87 | 0.2067 | ±0.0039 |
| 25.3 | 6.11 | 0.0925 | ±0.0025 |
| 30.2 | 7.31 | 0.0781 | ±0.0019 |
| 34.5 | 8.34 | 0.0521 | ±0.0017 |
| 40.2 | 9.72 | 0.0346 | ±0.0005 |
| 42.3 | 10.23 | 0.0352 | ±0.0010 |
| 46.6 | 11.27 | 0.0424 | ±0.0018 |

### Limits

As a test, six supercells were drawn from the harmonic phonons' own distribution of displacements, with zero-point motion. This is the rms force that the harmonic constants miss in them, as a share of the whole, at the first of 100, 300 and 600 K where it passes 40%. The test's supercell is smaller than the phonons', and has harmonic constants of its own. A large share need not shift an element's mean frequency much.

| T (K) | All atoms of S21 | Si | Ni | In |
| --- | --- | --- | --- | --- |
| 600 | 40% | 37% | 37% | 53% |

The bars cover the sampling alone. Incoherent scattering, absorption, scattering by several phonons and the modes' widths are left out, as is which Q and E an instrument can reach. With the force constants interpolated between the supercell's own wave vectors, S21 has imaginary modes down to 0.56i THz, which are left out of any sum that meets them. At q = (1/2, 1/2, 0) in the conventional cell's reciprocal axes, interpolation gives 0.56i THz, and a supercell that holds that wave vector gives 0.58i THz. So the structure may distort when cold, and values that hang on the lowest modes are unsure. In S21 40% of the rms force at 600 K isn't harmonic, so its values at that temperature and above are rough. No separate long-range electric term is added to the phonons, so the splitting of longitudinal from transverse optical modes is missing at Γ and rough near it. Neutrons are strongly absorbed by natural In, and that absorption is left out. The potential has no spins, and magnetic scattering is left out.

## Powder patterns and thermal motion of polymorph S21

DFT here is VASP in r²SCAN+rVV10.

The phonons here are calculated in the learned interatomic potential that was used for the structure search.

A powder pattern is how a laboratory would recognise the phase. The lines' places follow from the cell by Bragg's law, λ = 2d sin θ, and their strengths from the structure factor F = Σ f·exp(−2π² g·U·g)·exp(2πi g·r), summed over the atoms. Here g is the reciprocal vector of length 1/d, r an atom's place, U its tensor of mean square displacements, and f its scattering strength. For X-rays f starts at the atomic number and falls with sin θ/λ, and for neutrons it's a fixed length, which doesn't grow with the atomic number. Both come from standard tables for neutral, natural atoms. The wavelength is set to λ = 1.5406 Å (copper Kα₁) throughout.

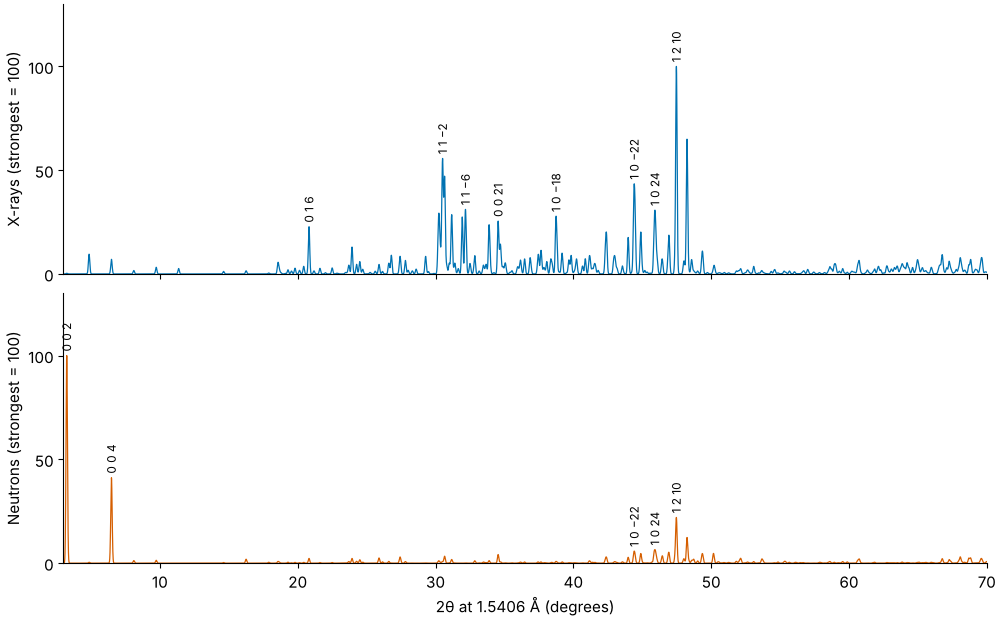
The calculated powder pattern of S21, for X-rays (top) and neutrons (bottom). Lines are given a full width of 0.12°, and some strong peaks are labelled, in the conventional cell of S21, by the reflection that adds the most at their top.

### Polymorph S21

DFT's static cell, in P1, has a = 3.751, b = 4.759 and c = 54.163 Å, with α = 88.6°, β = 88.3° and γ = 89.9°. The thermal strain comes from the learned potential's phonons in twelve strained cells. To first order it is the elastic compliance times Σ E·γ/V, where E is a mode's energy with its zero-point part, γ its Grüneisen tensor and V the volume. At 300 K that gives 0.50%, 0.40% and 0.67% along a, b and c. The cell then has a = 3.770, b = 4.778 and c = 54.526 Å, with α = 88.8°, β = 88.1° and γ = 90.0°, which is 1.6% larger in volume. The fractional coordinates are left as DFT's.

#### Thermal motion

An atom of mass m has U = Σ E·e·e*/(m·ω²), averaged over the mesh's wave vectors and summed over the branches, where E is a mode's energy with its zero-point part and e the atom's part of its eigenvector. These come from the learned potential's harmonic phonons, on a mesh of 16×14×2. A finite mesh misses a little of the longest waves' motion. At 300 K the distinct sites have the following, in Å², with B = 8π²U for the mean.

| Element and Wyckoff letter | x | y | z | Least U | Middle | Greatest | Mean U | B |
| --- | --- | --- | --- | --- | --- | --- | --- | --- |
| Si a | 0.3812 | 0.5525 | 0.3425 | 0.0040 | 0.0070 | 0.0137 | 0.0083 | 0.65 |
| Si a | 0.9550 | 0.1495 | 0.1763 | 0.0040 | 0.0066 | 0.0124 | 0.0076 | 0.60 |
| Si a | 0.4443 | 0.6841 | 0.2001 | 0.0045 | 0.0061 | 0.0064 | 0.0057 | 0.45 |
| Si a | 0.8918 | 0.0236 | 0.3180 | 0.0046 | 0.0063 | 0.0066 | 0.0058 | 0.46 |
| Si a | 0.4010 | 0.3126 | 0.2974 | 0.0052 | 0.0057 | 0.0086 | 0.0065 | 0.52 |
| Si a | 0.9346 | 0.3970 | 0.2212 | 0.0053 | 0.0057 | 0.0085 | 0.0065 | 0.51 |
| Si a | 0.9676 | 0.6895 | 0.1482 | 0.0040 | 0.0068 | 0.0110 | 0.0073 | 0.57 |
| Si a | 0.3682 | 0.0156 | 0.3712 | 0.0041 | 0.0076 | 0.0101 | 0.0073 | 0.57 |
| Si a | 0.8572 | 0.5338 | 0.3941 | 0.0049 | 0.0070 | 0.0087 | 0.0068 | 0.54 |
| Si a | 0.4779 | 0.1587 | 0.1244 | 0.0048 | 0.0066 | 0.0069 | 0.0061 | 0.48 |
| Si a | 0.9873 | 0.4421 | 0.1029 | 0.0060 | 0.0062 | 0.0096 | 0.0073 | 0.58 |
| Si a | 0.5554 | 0.1645 | 0.9199 | 0.0070 | 0.0110 | 0.0245 | 0.0142 | 1.12 |
| Si a | 0.0985 | 0.7916 | 0.8238 | 0.0040 | 0.0067 | 0.0116 | 0.0074 | 0.59 |
| Si a | 0.6723 | 0.3863 | 0.6581 | 0.0039 | 0.0066 | 0.0122 | 0.0076 | 0.60 |
| Si a | 0.1619 | 0.9207 | 0.6819 | 0.0045 | 0.0061 | 0.0064 | 0.0057 | 0.45 |
| Si a | 0.6095 | 0.2569 | 0.8000 | 0.0045 | 0.0063 | 0.0064 | 0.0058 | 0.45 |
| Si a | 0.1191 | 0.5449 | 0.7792 | 0.0053 | 0.0058 | 0.0085 | 0.0065 | 0.51 |
| Si a | 0.6526 | 0.6336 | 0.7029 | 0.0053 | 0.0057 | 0.0085 | 0.0065 | 0.51 |
| Si a | 0.6849 | 0.9273 | 0.6299 | 0.0039 | 0.0067 | 0.0115 | 0.0074 | 0.58 |
| Si a | 0.0860 | 0.2591 | 0.8516 | 0.0040 | 0.0071 | 0.0118 | 0.0076 | 0.60 |
| Si a | 0.5752 | 0.7758 | 0.8758 | 0.0049 | 0.0068 | 0.0078 | 0.0065 | 0.51 |
| Si a | 0.1960 | 0.3955 | 0.6062 | 0.0048 | 0.0066 | 0.0068 | 0.0061 | 0.48 |
| Si a | 0.7050 | 0.6804 | 0.5849 | 0.0059 | 0.0062 | 0.0093 | 0.0071 | 0.56 |
| Si a | 0.0651 | 0.4831 | 0.8993 | 0.0057 | 0.0082 | 0.0121 | 0.0086 | 0.68 |
| Ni a | 0.8934 | 0.5157 | 0.3146 | 0.0051 | 0.0065 | 0.0069 | 0.0062 | 0.49 |
| Ni a | 0.4419 | 0.1924 | 0.2043 | 0.0051 | 0.0066 | 0.0068 | 0.0062 | 0.49 |
| Ni a | 0.8750 | 0.7857 | 0.3554 | 0.0034 | 0.0071 | 0.0078 | 0.0061 | 0.48 |
| Ni a | 0.8761 | 0.2848 | 0.3561 | 0.0034 | 0.0063 | 0.0103 | 0.0067 | 0.53 |
| Ni a | 0.9358 | 0.8769 | 0.2195 | 0.0058 | 0.0060 | 0.0127 | 0.0082 | 0.64 |
| Ni a | 0.4003 | 0.8314 | 0.2986 | 0.0059 | 0.0060 | 0.0124 | 0.0081 | 0.64 |
| Ni a | 0.4795 | 0.6458 | 0.1207 | 0.0055 | 0.0071 | 0.0072 | 0.0066 | 0.52 |
| Ni a | 0.8559 | 0.0417 | 0.3962 | 0.0056 | 0.0064 | 0.0072 | 0.0064 | 0.51 |
| Ni a | 0.4614 | 0.9207 | 0.1623 | 0.0033 | 0.0067 | 0.0077 | 0.0059 | 0.47 |
| Ni a | 0.4616 | 0.4206 | 0.1625 | 0.0034 | 0.0065 | 0.0097 | 0.0065 | 0.52 |
| Ni a | 0.3500 | 0.7461 | 0.4111 | 0.0050 | 0.0066 | 0.0103 | 0.0073 | 0.57 |
| Ni a | 0.9858 | 0.9603 | 0.1067 | 0.0061 | 0.0062 | 0.0198 | 0.0107 | 0.84 |
| Ni a | 0.6117 | 0.7490 | 0.7961 | 0.0052 | 0.0066 | 0.0068 | 0.0062 | 0.49 |
| Ni a | 0.1602 | 0.4288 | 0.6861 | 0.0051 | 0.0066 | 0.0068 | 0.0062 | 0.49 |
| Ni a | 0.5921 | 0.0205 | 0.8378 | 0.0034 | 0.0067 | 0.0079 | 0.0060 | 0.47 |
| Ni a | 0.5918 | 0.5209 | 0.8378 | 0.0033 | 0.0069 | 0.0090 | 0.0064 | 0.51 |
| Ni a | 0.6532 | 0.1137 | 0.7013 | 0.0058 | 0.0060 | 0.0129 | 0.0082 | 0.65 |
| Ni a | 0.1179 | 0.0640 | 0.7808 | 0.0059 | 0.0060 | 0.0130 | 0.0083 | 0.66 |
| Ni a | 0.1977 | 0.8843 | 0.6025 | 0.0055 | 0.0069 | 0.0071 | 0.0065 | 0.51 |
| Ni a | 0.5740 | 0.2834 | 0.8791 | 0.0057 | 0.0087 | 0.0089 | 0.0078 | 0.61 |
| Ni a | 0.1788 | 0.1567 | 0.6441 | 0.0034 | 0.0066 | 0.0075 | 0.0058 | 0.46 |
| Ni a | 0.1773 | 0.6570 | 0.6443 | 0.0034 | 0.0066 | 0.0097 | 0.0065 | 0.52 |
| Ni a | 0.0658 | 0.9677 | 0.8966 | 0.0068 | 0.0074 | 0.0135 | 0.0092 | 0.73 |
| Ni a | 0.7044 | 0.1988 | 0.5881 | 0.0061 | 0.0063 | 0.0185 | 0.0103 | 0.81 |
| In a | 0.4211 | 0.0825 | 0.2519 | 0.0053 | 0.0090 | 0.0092 | 0.0078 | 0.62 |
| In a | 0.9148 | 0.6244 | 0.2666 | 0.0053 | 0.0090 | 0.0092 | 0.0078 | 0.62 |
| In a | 0.5184 | 0.5813 | 0.0202 | 0.0169 | 0.0389 | 0.0464 | 0.0341 | 2.69 |
| In a | 0.6708 | 0.2990 | 0.4827 | 0.0172 | 0.0241 | 0.0880 | 0.0431 | 3.40 |
| In a | 0.8411 | 0.7755 | 0.4462 | 0.0101 | 0.0121 | 0.0171 | 0.0131 | 1.03 |
| In a | 0.0066 | 0.2326 | 0.0551 | 0.0133 | 0.0169 | 0.0323 | 0.0208 | 1.64 |
| In a | 0.5005 | 0.7765 | 0.0726 | 0.0084 | 0.0131 | 0.0193 | 0.0136 | 1.07 |
| In a | 0.3458 | 0.2496 | 0.4280 | 0.0051 | 0.0109 | 0.0119 | 0.0093 | 0.74 |
| In a | 0.1389 | 0.3181 | 0.7337 | 0.0053 | 0.0090 | 0.0092 | 0.0078 | 0.62 |
| In a | 0.6325 | 0.8608 | 0.7485 | 0.0053 | 0.0090 | 0.0092 | 0.0079 | 0.62 |
| In a | 0.1858 | 0.8125 | 0.4999 | 0.0230 | 0.0349 | 0.0473 | 0.0351 | 2.77 |
| In a | 0.0250 | 0.0325 | 0.0001 | 0.0278 | 0.0394 | 0.0423 | 0.0365 | 2.88 |
| In a | 0.0461 | 0.7964 | 0.9439 | 0.0114 | 0.0256 | 0.0352 | 0.0241 | 1.90 |
| In a | 0.7181 | 0.4686 | 0.5381 | 0.0105 | 0.0158 | 0.0326 | 0.0196 | 1.55 |
| In a | 0.2185 | 0.0044 | 0.5537 | 0.0093 | 0.0123 | 0.0176 | 0.0131 | 1.03 |
| In a | 0.5374 | 0.3763 | 0.9663 | 0.0175 | 0.0326 | 0.0419 | 0.0306 | 2.42 |

| T (K) | Mean U of Si | Mean U of Ni | Mean U of In |
| --- | --- | --- | --- |
| 0 | 0.0025 | 0.0019 | 0.0021 |
| 100 | 0.0034 | 0.0029 | 0.0071 |
| 200 | 0.0051 | 0.0050 | 0.0136 |
| 300 | 0.0072 | 0.0072 | 0.0203 |
| 400 | 0.0093 | 0.0094 | 0.0270 |
| 600 | 0.0137 | 0.0140 | 0.0404 |
| 900 | 0.0203 | 0.0209 | 0.0605 |

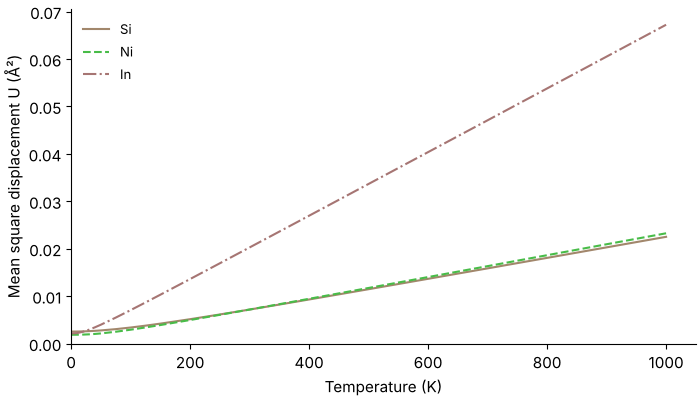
The harmonic mean square displacement along one direction in S21, averaged over directions and over each element's atoms. What remains at 0 K is zero-point motion.

#### The strongest X-ray line, worked through

For 2 0 1, d = 1.8848 Å, so 2θ = 48.25° and sin θ/λ = 0.2653 per Å. Each element's sum is over its atoms in the calculated cell of 64, and holds their phases and thermal factors.

| Element | f (electrons) | Sum, real part | Imaginary part |
| --- | --- | --- | --- |
| Si | 8.65 | 21.334 | 6.953 |
| Ni | 19.88 | 20.981 | 7.341 |
| In | 35.92 | 12.033 | 2.874 |

Adding f times each sum gives |F| = 1079.2 electrons. The line's strength is |F|² times the number of equivalent reflections, 2, times the Lorentz and polarisation factor (1 + cos²2θ)/(sin²θ·cos θ) = 9.5. Neutrons have the same form without the factor 1 + cos²2θ.

#### Lines

From 2θ = 3.1° to 70°, 337 distinct reflections reach 1% of the strongest for X-rays or for neutrons. These are the 150 strongest. Reflections that overlap are listed apart.

| h k l | d (Å) | 2θ (°) | Equivalents | X-ray F (electrons) | X-ray strength (strongest = 100) | Neutron F (fm) | Neutron strength (strongest = 100) |
| --- | --- | --- | --- | --- | --- | --- | --- |
| 0 0 2 | 27.2427 | 3.24 | 2 | 4.8 | 0.5 | 79.5 | 100.0 |
| 0 0 3 | 18.1618 | 4.86 | 2 | 39.4 | 15.6 | 7.7 | 0.4 |
| 0 0 4 | 13.6213 | 6.48 | 2 | 45.3 | 11.6 | 102.0 | 41.2 |
| 0 0 6 | 9.0809 | 9.73 | 2 | 46.0 | 5.3 | 27.9 | 1.4 |
| 0 0 7 | 7.7836 | 11.36 | 2 | 48.5 | 4.3 | 1.8 | 0.0 |
| 0 1 0 | 4.7768 | 18.56 | 2 | 101.1 | 6.9 | 33.9 | 0.6 |
| 0 1 −4 | 4.4794 | 19.80 | 2 | 88.0 | 4.5 | 28.8 | 0.4 |
| 0 1 −5 | 4.3427 | 20.43 | 2 | 104.6 | 6.0 | 30.5 | 0.4 |
| 0 1 6 | 4.2632 | 20.82 | 2 | 265.6 | 37.3 | 76.1 | 2.3 |
| 0 1 7 | 4.1084 | 21.61 | 2 | 95.2 | 4.4 | 28.3 | 0.3 |
| 0 1 8 | 3.9485 | 22.50 | 2 | 102.9 | 4.8 | 29.8 | 0.3 |
| 1 0 −1 | 3.7501 | 23.71 | 2 | 100.2 | 4.1 | 39.2 | 0.5 |
| 1 0 −2 | 3.7156 | 23.93 | 2 | 143.0 | 8.1 | 54.4 | 0.9 |
| 1 0 3 | 3.7133 | 23.95 | 2 | 182.0 | 13.1 | 68.1 | 1.4 |
| 1 0 −3 | 3.6652 | 24.26 | 2 | 121.2 | 5.7 | 47.0 | 0.6 |
| 0 0 15 | 3.6324 | 24.49 | 2 | 114.4 | 4.9 | 42.9 | 0.5 |
| 0 1 10 | 3.6284 | 24.51 | 2 | 118.0 | 5.2 | 63.1 | 1.1 |
| 1 0 7 | 3.4356 | 25.91 | 2 | 121.5 | 4.9 | 78.0 | 1.6 |
| 1 0 −7 | 3.3484 | 26.60 | 2 | 141.9 | 6.4 | 53.5 | 0.7 |
| 0 1 12 | 3.3247 | 26.79 | 2 | 217.5 | 14.8 | 13.6 | 0.0 |
| 1 0 −8 | 3.2519 | 27.40 | 2 | 161.1 | 7.7 | 82.8 | 1.6 |
| 1 0 9 | 3.2468 | 27.45 | 2 | 159.4 | 7.5 | 85.5 | 1.7 |
| 0 0 17 | 3.2050 | 27.81 | 2 | 192.6 | 10.7 | 57.9 | 0.8 |
| 0 1 −13 | 3.1193 | 28.59 | 2 | 118.4 | 3.8 | 16.3 | 0.1 |
| 0 1 14 | 3.0475 | 29.28 | 2 | 215.2 | 12.0 | 19.1 | 0.1 |
| 1 −1 0 | 2.9582 | 30.19 | 2 | 175.2 | 7.4 | 16.2 | 0.1 |
| 1 −1 1 | 2.9559 | 30.21 | 2 | 187.3 | 8.5 | 30.3 | 0.2 |
| 1 1 2 | 2.9530 | 30.24 | 2 | 232.7 | 13.1 | 49.5 | 0.5 |
| −1 1 1 | 2.9517 | 30.26 | 2 | 251.5 | 15.2 | 44.3 | 0.4 |
| 1 −1 2 | 2.9450 | 30.33 | 2 | 226.4 | 12.3 | 20.3 | 0.1 |
| −1 1 2 | 2.9367 | 30.41 | 2 | 154.2 | 5.7 | 12.4 | 0.0 |
| 1 1 −2 | 2.9289 | 30.50 | 2 | 481.1 | 54.8 | 46.0 | 0.4 |
| 1 −1 3 | 2.9258 | 30.53 | 2 | 402.7 | 38.3 | 41.8 | 0.3 |
| 1 1 4 | 2.9140 | 30.66 | 2 | 372.4 | 32.5 | 88.9 | 1.5 |
| −1 1 3 | 2.9136 | 30.66 | 2 | 423.3 | 41.9 | 98.8 | 1.8 |
| 1 −1 4 | 2.8987 | 30.82 | 2 | 131.6 | 4.0 | 15.5 | 0.0 |
| −1 1 4 | 2.8829 | 31.00 | 2 | 149.0 | 5.1 | 12.5 | 0.0 |
| 1 1 −4 | 2.8681 | 31.16 | 2 | 258.7 | 15.1 | 25.1 | 0.1 |
| 0 0 19 | 2.8677 | 31.16 | 2 | 307.8 | 21.4 | 85.4 | 1.3 |
| 1 −1 5 | 2.8644 | 31.20 | 2 | 189.2 | 8.1 | 22.3 | 0.1 |
| 0 1 −15 | 2.8636 | 31.21 | 2 | 155.9 | 5.5 | 43.5 | 0.3 |
| −1 1 5 | 2.8454 | 31.41 | 2 | 132.6 | 3.9 | 18.7 | 0.1 |
| −1 1 6 | 2.8018 | 31.92 | 2 | 141.7 | 4.3 | 9.5 | 0.0 |
| 1 1 7 | 2.8010 | 31.93 | 2 | 126.3 | 3.4 | 5.7 | 0.0 |
| 0 1 16 | 2.7997 | 31.94 | 2 | 420.2 | 37.8 | 6.1 | 0.0 |
| 1 1 −6 | 2.7816 | 32.15 | 2 | 410.2 | 35.5 | 10.7 | 0.0 |
| 1 −1 7 | 2.7774 | 32.20 | 2 | 318.7 | 21.4 | 20.1 | 0.1 |
| 1 0 14 | 2.7523 | 32.50 | 2 | 127.5 | 3.4 | 6.5 | 0.0 |
| 0 0 20 | 2.7243 | 32.85 | 2 | 259.0 | 13.5 | 80.6 | 1.1 |
| 1 1 −8 | 2.6762 | 33.46 | 2 | 163.5 | 5.2 | 49.6 | 0.4 |
| 1 0 15 | 2.6588 | 33.68 | 2 | 178.4 | 6.1 | 36.2 | 0.2 |
| −1 1 9 | 2.6441 | 33.87 | 2 | 341.7 | 22.0 | 68.4 | 0.7 |
| 1 1 10 | 2.6424 | 33.90 | 2 | 295.4 | 16.4 | 57.6 | 0.5 |
| 0 1 −17 | 2.6369 | 33.97 | 2 | 170.2 | 5.4 | 18.6 | 0.1 |
| 0 0 21 | 2.5945 | 34.54 | 2 | 478.3 | 41.4 | 166.1 | 4.1 |
| −1 1 10 | 2.5854 | 34.67 | 2 | 187.8 | 6.3 | 25.3 | 0.1 |
| 1 1 11 | 2.5836 | 34.69 | 2 | 232.0 | 9.6 | 30.0 | 0.1 |
| 0 1 18 | 2.5805 | 34.74 | 2 | 247.0 | 10.9 | 54.6 | 0.4 |
| 1 0 16 | 2.5685 | 34.90 | 2 | 163.3 | 4.7 | 13.4 | 0.0 |
| 1 1 −10 | 2.5590 | 35.04 | 2 | 189.3 | 6.3 | 26.6 | 0.1 |
| 1 −1 11 | 2.5546 | 35.10 | 2 | 154.2 | 4.2 | 21.8 | 0.1 |
| 1 −1 12 | 2.4936 | 35.99 | 2 | 156.0 | 4.0 | 17.3 | 0.0 |
| 1 0 17 | 2.4816 | 36.17 | 2 | 233.2 | 8.9 | 49.6 | 0.3 |
| −1 1 12 | 2.4637 | 36.44 | 2 | 160.0 | 4.1 | 39.5 | 0.2 |
| 1 1 13 | 2.4616 | 36.47 | 2 | 227.8 | 8.3 | 52.2 | 0.4 |
| 0 1 −19 | 2.4370 | 36.85 | 2 | 231.3 | 8.4 | 21.2 | 0.1 |
| 1 −1 13 | 2.4320 | 36.93 | 2 | 149.1 | 3.5 | 9.2 | 0.0 |
| 1 0 −17 | 2.4027 | 37.40 | 2 | 150.8 | 3.5 | 17.4 | 0.0 |
| 1 0 18 | 2.3984 | 37.47 | 2 | 294.8 | 13.1 | 43.1 | 0.2 |
| 0 1 20 | 2.3873 | 37.65 | 2 | 297.3 | 13.2 | 52.8 | 0.4 |
| 0 2 −3 | 2.3618 | 38.07 | 2 | 228.9 | 7.7 | 27.2 | 0.1 |
| 0 1 −20 | 2.3461 | 38.33 | 2 | 190.9 | 5.2 | 18.5 | 0.0 |
| 0 2 −4 | 2.3444 | 38.36 | 2 | 167.1 | 4.0 | 10.0 | 0.0 |
| 1 1 15 | 2.3379 | 38.47 | 2 | 193.0 | 5.3 | 39.3 | 0.2 |
| 0 2 −5 | 2.3232 | 38.73 | 2 | 290.3 | 11.9 | 37.9 | 0.2 |
| 1 0 −18 | 2.3229 | 38.73 | 2 | 420.0 | 24.8 | 61.3 | 0.5 |
| 1 0 19 | 2.3187 | 38.81 | 2 | 332.3 | 15.5 | 48.4 | 0.3 |
| 0 1 21 | 2.2995 | 39.14 | 2 | 163.9 | 3.7 | 29.7 | 0.1 |
| 0 2 −6 | 2.2984 | 39.16 | 2 | 180.8 | 4.5 | 18.9 | 0.0 |
| 0 2 7 | 2.2964 | 39.20 | 2 | 271.1 | 10.1 | 65.0 | 0.5 |
| 0 2 −7 | 2.2705 | 39.66 | 2 | 245.1 | 8.0 | 32.4 | 0.1 |
| 0 2 8 | 2.2682 | 39.71 | 2 | 169.6 | 3.8 | 28.5 | 0.1 |
| 0 1 −21 | 2.2608 | 39.84 | 2 | 331.6 | 14.5 | 35.3 | 0.1 |
| 0 2 −8 | 2.2397 | 40.23 | 2 | 268.0 | 9.3 | 33.4 | 0.1 |
| 0 1 22 | 2.2171 | 40.66 | 2 | 171.3 | 3.7 | 22.5 | 0.1 |
| 0 2 −9 | 2.2066 | 40.86 | 2 | 304.8 | 11.6 | 20.9 | 0.0 |
| 1 1 −16 | 2.1921 | 41.15 | 2 | 287.2 | 10.1 | 89.1 | 0.9 |
| 1 −1 17 | 2.1882 | 41.22 | 2 | 274.1 | 9.2 | 73.3 | 0.6 |
| 0 1 −22 | 2.1807 | 41.37 | 2 | 177.1 | 3.8 | 20.8 | 0.0 |
| 1 0 −20 | 2.1741 | 41.50 | 2 | 206.8 | 5.2 | 30.9 | 0.1 |
| 0 2 11 | 2.1686 | 41.61 | 2 | 170.5 | 3.5 | 39.1 | 0.2 |
| 1 1 −17 | 2.1335 | 42.33 | 2 | 357.3 | 14.7 | 117.0 | 1.4 |
| 1 −1 18 | 2.1297 | 42.41 | 2 | 483.7 | 26.9 | 146.0 | 2.2 |
| 0 1 −23 | 2.1054 | 42.92 | 2 | 268.5 | 8.1 | 37.2 | 0.1 |
| −1 1 18 | 2.1018 | 43.00 | 2 | 183.5 | 3.8 | 35.6 | 0.1 |
| 1 0 22 | 2.1013 | 43.01 | 2 | 223.6 | 5.6 | 65.2 | 0.4 |
| 1 1 19 | 2.0995 | 43.05 | 2 | 174.1 | 3.4 | 36.5 | 0.1 |
| 1 1 −18 | 2.0763 | 43.55 | 2 | 235.8 | 6.0 | 76.5 | 0.6 |
| 0 2 −13 | 2.0573 | 43.98 | 2 | 517.9 | 28.4 | 169.2 | 2.8 |
| 1 0 −22 | 2.0391 | 44.39 | 2 | 722.0 | 54.0 | 212.6 | 4.3 |
| 1 0 23 | 2.0357 | 44.47 | 2 | 589.2 | 35.8 | 186.0 | 3.3 |
| 0 1 −24 | 2.0345 | 44.50 | 2 | 276.9 | 7.9 | 37.3 | 0.1 |
| 0 2 −14 | 2.0175 | 44.89 | 2 | 541.8 | 29.7 | 195.7 | 3.6 |
| 0 2 −15 | 1.9774 | 45.85 | 2 | 420.9 | 17.1 | 184.5 | 3.1 |
| 1 0 −23 | 1.9765 | 45.88 | 2 | 376.2 | 13.6 | 123.4 | 1.4 |
| 0 2 16 | 1.9742 | 45.93 | 2 | 407.2 | 15.9 | 138.6 | 1.7 |
| 1 0 24 | 1.9733 | 45.95 | 2 | 473.7 | 21.5 | 178.7 | 2.9 |
| 1 −2 6 | 1.9694 | 46.05 | 2 | 252.1 | 6.1 | 124.2 | 1.4 |
| 0 1 −25 | 1.9678 | 46.09 | 2 | 244.6 | 5.7 | 29.1 | 0.1 |
| 1 2 −6 | 1.9549 | 46.41 | 2 | 262.4 | 6.5 | 119.6 | 1.3 |
| 1 2 −7 | 1.9365 | 46.88 | 2 | 305.2 | 8.5 | 141.3 | 1.7 |
| 1 −2 8 | 1.9344 | 46.93 | 2 | 313.4 | 9.0 | 152.4 | 2.0 |
| 0 1 26 | 1.9335 | 46.96 | 2 | 360.0 | 11.8 | 100.6 | 0.9 |
| 1 0 −24 | 1.9169 | 47.39 | 2 | 363.9 | 11.8 | 195.3 | 3.3 |
| 1 0 25 | 1.9139 | 47.47 | 2 | 320.6 | 9.2 | 160.3 | 2.2 |
| −1 2 9 | 1.9135 | 47.48 | 2 | 892.1 | 70.9 | 325.9 | 9.1 |
| 1 2 10 | 1.9134 | 47.48 | 2 | 952.2 | 80.7 | 341.4 | 9.9 |
| 0 2 18 | 1.8937 | 48.00 | 2 | 235.6 | 4.8 | 120.0 | 1.2 |
| −1 2 10 | 1.8914 | 48.07 | 2 | 203.3 | 3.6 | 69.9 | 0.4 |
| 2 0 1 | 1.8848 | 48.25 | 2 | 1079.2 | 100.0 | 372.1 | 11.5 |
| 2 0 0 | 1.8838 | 48.27 | 2 | 219.2 | 4.1 | 73.4 | 0.4 |
| 0 1 27 | 1.8725 | 48.58 | 2 | 347.6 | 10.2 | 112.1 | 1.0 |
| 1 2 −11 | 1.8460 | 49.33 | 2 | 325.7 | 8.7 | 180.9 | 2.6 |
| 1 −2 12 | 1.8438 | 49.39 | 2 | 361.1 | 10.6 | 191.6 | 2.9 |
| 2 0 20 | 1.5737 | 58.61 | 2 | 263.5 | 3.8 | 101.0 | 0.6 |
| 0 1 33 | 1.5703 | 58.75 | 2 | 247.1 | 3.4 | 27.4 | 0.0 |
| 0 3 7 | 1.5662 | 58.92 | 2 | 313.6 | 5.4 | 77.6 | 0.4 |
| −2 1 15 | 1.5643 | 59.00 | 2 | 281.7 | 4.3 | 5.8 | 0.0 |
| 2 0 −19 | 1.5513 | 59.54 | 2 | 274.5 | 4.0 | 110.2 | 0.7 |
| 2 0 −20 | 1.5262 | 60.62 | 2 | 319.3 | 5.2 | 139.6 | 1.1 |
| 2 0 22 | 1.5236 | 60.74 | 2 | 366.9 | 6.9 | 164.9 | 1.6 |
| 0 3 13 | 1.4985 | 61.87 | 2 | 275.9 | 3.7 | 86.6 | 0.4 |
| 1 0 34 | 1.4924 | 62.15 | 2 | 285.4 | 3.9 | 9.0 | 0.0 |
| 2 −2 9 | 1.4412 | 64.62 | 2 | 283.5 | 3.6 | 40.9 | 0.1 |
| 0 1 −36 | 1.4345 | 64.96 | 2 | 300.7 | 4.0 | 62.3 | 0.2 |
| 2 2 −8 | 1.4341 | 64.98 | 2 | 285.9 | 3.6 | 20.8 | 0.0 |
| 1 2 −27 | 1.4026 | 66.62 | 2 | 287.1 | 3.4 | 49.3 | 0.1 |
| 0 2 32 | 1.3999 | 66.77 | 2 | 370.3 | 5.7 | 160.9 | 1.3 |
| 1 2 29 | 1.3992 | 66.81 | 2 | 326.8 | 4.4 | 84.5 | 0.4 |
| 1 3 −11 | 1.3944 | 67.06 | 2 | 287.5 | 3.4 | 44.9 | 0.1 |
| 2 2 −12 | 1.3908 | 67.26 | 2 | 484.2 | 9.6 | 182.3 | 1.6 |
| 2 −2 14 | 1.3887 | 67.38 | 2 | 299.1 | 3.6 | 126.9 | 0.8 |
| 2 2 −13 | 1.3783 | 67.95 | 2 | 331.3 | 4.4 | 130.6 | 0.8 |
| 2 −2 15 | 1.3762 | 68.07 | 2 | 517.4 | 10.7 | 235.4 | 2.7 |
| −1 2 29 | 1.3745 | 68.17 | 2 | 300.0 | 3.6 | 97.5 | 0.5 |
| 2 2 −14 | 1.3654 | 68.69 | 2 | 399.7 | 6.2 | 218.0 | 2.3 |
| 2 2 17 | 1.3629 | 68.83 | 2 | 339.4 | 4.5 | 151.5 | 1.1 |
| −2 1 25 | 1.3506 | 69.55 | 2 | 305.0 | 3.5 | 107.8 | 0.5 |
| −1 2 30 | 1.3494 | 69.62 | 2 | 302.1 | 3.5 | 103.6 | 0.5 |
| 1 2 31 | 1.3485 | 69.67 | 2 | 360.4 | 4.9 | 118.7 | 0.7 |

### Limits

As a test, six supercells were drawn from the harmonic phonons' own distribution of displacements, with zero-point motion. This is the rms force that the harmonic constants miss in them, as a share of the whole, at the first of 100, 300 and 600 K where it passes 40%. The test's supercell is smaller than the phonons', and has harmonic constants of its own. A large share need not shift an element's mean frequency much.

| T (K) | All atoms of S21 | Si | Ni | In |
| --- | --- | --- | --- | --- |
| 600 | 40% | 37% | 37% | 53% |

Texture, absorption, anomalous scattering and diffuse scattering are left out. The neutron pattern is the nuclei's alone, with no magnetic lines. Neutrons are strongly absorbed by natural In, and that absorption is left out. With the force constants interpolated between the supercell's own wave vectors, S21 has imaginary modes down to 0.56i THz, which are left out of any sum that meets them. At q = (1/2, 1/2, 0) in the conventional cell's reciprocal axes, interpolation gives 0.56i THz, and a supercell that holds that wave vector gives 0.58i THz. So the structure may distort when cold, and values that hang on the lowest modes are unsure. In S21 40% of the rms force at 600 K isn't harmonic, so its values at that temperature and above are rough. No separate long-range electric term is added to the phonons, so the splitting of longitudinal from transverse optical modes is missing at Γ and rough near it.

DFT did not finish relaxing S21, so its peaks' angles, and their shifts in the learned potential's cell, are for a cell that isn't at DFT's minimum.

## Local structure and the atoms' vibrations of polymorph S21

The phonons here are calculated in the learned interatomic potential that was used for the structure search.

Total scattering and X-ray absorption fine structure see distances between atoms, blurred by vibration. Neighbours tend to move together, so the blur is less than their separate motions would give. For two atoms joined by the unit vector d, the mean square relative displacement is σ² = d·U₁·d + d·U₂·d − 2⟨(d·u₁)(d·u₂)⟩, where U is an atom's own mean square displacement and the last term is summed over all the phonons with their phases.

### Polymorph S21

The phonons are the learned potential's, from a supercell of 3584 atoms and a mesh of 16×14×2 wave vectors. Distances are those of its static structure, with no thermal expansion.

#### Near contacts

Each row is a set of contacts that symmetry makes equal, in the first shell of its two elements. Two elements are listed if their shortest distance is within 1.25 times the larger of their nearest-neighbour distances. A shell ends at the widest gap in their distances that begins within 1.35 times the shortest. σ² is in Å². The last column is the share of the two atoms' separate motion at 300 K that their moving together removes.

| Pair | Length (Å) | In the primitive cell | σ² at 20 K | σ² at 100 K | σ² at 200 K | σ² at 300 K | σ² at 450 K | σ² at 600 K | Correlation |
| --- | --- | --- | --- | --- | --- | --- | --- | --- | --- |
| Si–Si | 2.576 | 1 | 0.0039 | 0.0042 | 0.0053 | 0.0069 | 0.0097 | 0.0125 | 44% |
| Si–Si | 2.576 | 1 | 0.0038 | 0.0041 | 0.0053 | 0.0069 | 0.0096 | 0.0125 | 44% |
| Si–Si | 2.578 | 1 | 0.0039 | 0.0042 | 0.0053 | 0.0069 | 0.0097 | 0.0125 | 43% |
| Si–Si | 2.578 | 1 | 0.0039 | 0.0042 | 0.0053 | 0.0069 | 0.0096 | 0.0125 | 43% |
| Si–Si | 2.579 | 1 | 0.0039 | 0.0042 | 0.0054 | 0.0070 | 0.0097 | 0.0126 | 44% |
| Si–Si | 2.579 | 1 | 0.0039 | 0.0042 | 0.0054 | 0.0071 | 0.0099 | 0.0129 | 45% |
| Si–Si | 2.580 | 1 | 0.0039 | 0.0042 | 0.0053 | 0.0070 | 0.0097 | 0.0126 | 43% |
| Si–Si | 2.581 | 1 | 0.0039 | 0.0042 | 0.0054 | 0.0070 | 0.0097 | 0.0126 | 43% |
| Si–Si | 2.581 | 1 | 0.0039 | 0.0042 | 0.0054 | 0.0070 | 0.0097 | 0.0126 | 43% |
| Si–Si | 2.581 | 1 | 0.0039 | 0.0043 | 0.0055 | 0.0072 | 0.0100 | 0.0130 | 45% |
| Si–Si | 2.586 | 1 | 0.0039 | 0.0043 | 0.0055 | 0.0072 | 0.0101 | 0.0131 | 45% |
| Si–Si | 2.589 | 1 | 0.0039 | 0.0043 | 0.0055 | 0.0073 | 0.0101 | 0.0132 | 45% |
| Si–Si | 2.648 | 1 | 0.0059 | 0.0082 | 0.0130 | 0.0183 | 0.0267 | 0.0353 | 19% |
| Si–Si | 2.651 | 1 | 0.0059 | 0.0083 | 0.0131 | 0.0186 | 0.0271 | 0.0357 | 18% |
| Si–Si | 2.654 | 1 | 0.0045 | 0.0051 | 0.0069 | 0.0093 | 0.0132 | 0.0172 | 40% |
| Si–Si | 2.656 | 1 | 0.0045 | 0.0051 | 0.0070 | 0.0094 | 0.0133 | 0.0174 | 40% |
| Si–Si | 2.717 | 1 | 0.0048 | 0.0055 | 0.0077 | 0.0105 | 0.0150 | 0.0196 | 23% |
| Si–Si | 2.721 | 1 | 0.0048 | 0.0056 | 0.0078 | 0.0106 | 0.0152 | 0.0199 | 22% |
| Si–Si | 2.721 | 1 | 0.0049 | 0.0056 | 0.0079 | 0.0107 | 0.0153 | 0.0200 | 23% |
| Si–Si | 2.743 | 1 | 0.0045 | 0.0050 | 0.0068 | 0.0091 | 0.0129 | 0.0168 | 40% |
| Si–Si | 2.743 | 1 | 0.0046 | 0.0051 | 0.0070 | 0.0095 | 0.0134 | 0.0175 | 41% |
| Si–Si | 2.744 | 1 | 0.0052 | 0.0061 | 0.0089 | 0.0122 | 0.0175 | 0.0230 | 19% |
| Si–Si | 2.744 | 1 | 0.0045 | 0.0050 | 0.0068 | 0.0091 | 0.0129 | 0.0168 | 40% |
| Si–Si | 2.745 | 1 | 0.0045 | 0.0050 | 0.0068 | 0.0091 | 0.0129 | 0.0168 | 40% |
| Si–Si | 2.753 | 1 | 0.0046 | 0.0052 | 0.0071 | 0.0095 | 0.0135 | 0.0176 | 39% |
| Si–Si | 2.761 | 1 | 0.0046 | 0.0052 | 0.0072 | 0.0097 | 0.0138 | 0.0181 | 41% |
| Si–Si | 2.820 | 1 | 0.0065 | 0.0088 | 0.0140 | 0.0199 | 0.0290 | 0.0384 | 9% |
| Si–Si | 2.841 | 1 | 0.0053 | 0.0064 | 0.0093 | 0.0128 | 0.0184 | 0.0242 | 33% |
| Si–Si | 2.848 | 1 | 0.0068 | 0.0094 | 0.0152 | 0.0217 | 0.0317 | 0.0419 | 5% |
| Si–Si | 2.852 | 1 | 0.0067 | 0.0093 | 0.0150 | 0.0214 | 0.0313 | 0.0413 | 5% |
| Si–Si | 2.900 | 1 | 0.0070 | 0.0100 | 0.0163 | 0.0233 | 0.0341 | 0.0451 | 0% |
| Si–Si | 3.060 | 1 | 0.0056 | 0.0085 | 0.0138 | 0.0196 | 0.0286 | 0.0378 | 7% |
| Si–Si | 3.214 | 1 | 0.0051 | 0.0061 | 0.0088 | 0.0121 | 0.0174 | 0.0229 | 18% |
| Si–Si | 3.219 | 1 | 0.0051 | 0.0061 | 0.0088 | 0.0122 | 0.0175 | 0.0230 | 18% |
| Si–Si | 3.224 | 1 | 0.0049 | 0.0059 | 0.0085 | 0.0117 | 0.0168 | 0.0220 | 20% |
| Si–Si | 3.227 | 1 | 0.0049 | 0.0059 | 0.0085 | 0.0117 | 0.0168 | 0.0221 | 20% |
| Si–Si | 3.227 | 1 | 0.0049 | 0.0058 | 0.0084 | 0.0116 | 0.0166 | 0.0218 | 20% |
| Si–Si | 3.228 | 1 | 0.0048 | 0.0057 | 0.0082 | 0.0112 | 0.0161 | 0.0211 | 21% |
| Si–Si | 3.228 | 1 | 0.0048 | 0.0057 | 0.0083 | 0.0113 | 0.0162 | 0.0213 | 22% |
| Si–Si | 3.230 | 1 | 0.0048 | 0.0057 | 0.0082 | 0.0113 | 0.0161 | 0.0211 | 21% |
| Si–Si | 3.230 | 1 | 0.0049 | 0.0058 | 0.0085 | 0.0116 | 0.0167 | 0.0219 | 20% |
| Si–Si | 3.231 | 1 | 0.0048 | 0.0057 | 0.0082 | 0.0113 | 0.0161 | 0.0212 | 21% |
| Si–Si | 3.232 | 1 | 0.0048 | 0.0057 | 0.0082 | 0.0113 | 0.0162 | 0.0212 | 21% |
| Si–Si | 3.233 | 1 | 0.0050 | 0.0061 | 0.0091 | 0.0125 | 0.0180 | 0.0236 | 21% |
| Si–Si | 3.233 | 1 | 0.0048 | 0.0058 | 0.0083 | 0.0113 | 0.0163 | 0.0213 | 21% |
| Si–Si | 3.235 | 1 | 0.0050 | 0.0062 | 0.0091 | 0.0125 | 0.0180 | 0.0237 | 21% |
| Si–Si | 3.267 | 1 | 0.0049 | 0.0058 | 0.0083 | 0.0114 | 0.0163 | 0.0213 | 23% |
| Si–Si | 3.270 | 1 | 0.0049 | 0.0058 | 0.0083 | 0.0114 | 0.0163 | 0.0214 | 22% |
| Si–Si | 3.332 | 1 | 0.0049 | 0.0057 | 0.0082 | 0.0112 | 0.0160 | 0.0210 | 30% |
| Si–Si | 3.335 | 1 | 0.0049 | 0.0057 | 0.0082 | 0.0112 | 0.0160 | 0.0209 | 30% |
| Si–Si | 3.339 | 1 | 0.0046 | 0.0053 | 0.0073 | 0.0099 | 0.0141 | 0.0184 | 23% |
| Si–Si | 3.340 | 1 | 0.0046 | 0.0053 | 0.0073 | 0.0099 | 0.0142 | 0.0185 | 23% |
| Si–Si | 3.343 | 1 | 0.0047 | 0.0054 | 0.0075 | 0.0102 | 0.0145 | 0.0190 | 31% |
| Si–Si | 3.344 | 1 | 0.0047 | 0.0054 | 0.0075 | 0.0102 | 0.0145 | 0.0190 | 32% |
| Si–Si | 3.344 | 1 | 0.0047 | 0.0054 | 0.0075 | 0.0102 | 0.0145 | 0.0190 | 31% |
| Si–Si | 3.345 | 1 | 0.0047 | 0.0054 | 0.0075 | 0.0102 | 0.0145 | 0.0190 | 32% |
| Si–Si | 3.349 | 1 | 0.0047 | 0.0054 | 0.0075 | 0.0102 | 0.0146 | 0.0190 | 30% |
| Si–Si | 3.350 | 1 | 0.0047 | 0.0054 | 0.0075 | 0.0102 | 0.0146 | 0.0191 | 30% |
| Si–Si | 3.352 | 1 | 0.0047 | 0.0054 | 0.0075 | 0.0102 | 0.0146 | 0.0190 | 30% |
| Si–Si | 3.354 | 1 | 0.0047 | 0.0054 | 0.0075 | 0.0102 | 0.0146 | 0.0191 | 30% |
| Si–Si | 3.359 | 1 | 0.0046 | 0.0052 | 0.0072 | 0.0097 | 0.0137 | 0.0179 | 30% |
| Si–Si | 3.360 | 1 | 0.0046 | 0.0052 | 0.0072 | 0.0097 | 0.0137 | 0.0179 | 30% |
| Si–Si | 3.363 | 1 | 0.0046 | 0.0051 | 0.0071 | 0.0095 | 0.0135 | 0.0177 | 30% |
| Si–Si | 3.364 | 1 | 0.0046 | 0.0051 | 0.0071 | 0.0095 | 0.0135 | 0.0177 | 30% |
| Si–Si | 3.373 | 1 | 0.0045 | 0.0051 | 0.0069 | 0.0093 | 0.0132 | 0.0173 | 24% |
| Si–Si | 3.376 | 1 | 0.0045 | 0.0051 | 0.0069 | 0.0093 | 0.0133 | 0.0173 | 24% |
| Si–Si | 3.392 | 1 | 0.0044 | 0.0050 | 0.0068 | 0.0091 | 0.0129 | 0.0168 | 23% |
| Si–Si | 3.395 | 1 | 0.0044 | 0.0050 | 0.0068 | 0.0091 | 0.0129 | 0.0168 | 23% |
| Si–Si | 3.403 | 1 | 0.0044 | 0.0050 | 0.0068 | 0.0091 | 0.0129 | 0.0168 | 23% |
| Si–Si | 3.404 | 1 | 0.0044 | 0.0050 | 0.0068 | 0.0091 | 0.0129 | 0.0168 | 23% |
| Si–Si | 3.410 | 1 | 0.0043 | 0.0049 | 0.0066 | 0.0088 | 0.0125 | 0.0163 | 22% |
| Si–Si | 3.412 | 1 | 0.0043 | 0.0049 | 0.0066 | 0.0089 | 0.0125 | 0.0163 | 22% |
| Si–Si | 3.412 | 1 | 0.0043 | 0.0049 | 0.0066 | 0.0088 | 0.0125 | 0.0163 | 22% |
| Si–Si | 3.413 | 1 | 0.0043 | 0.0049 | 0.0066 | 0.0088 | 0.0125 | 0.0163 | 22% |
| Si–Si | 3.415 | 1 | 0.0043 | 0.0049 | 0.0066 | 0.0089 | 0.0126 | 0.0164 | 22% |
| Si–Si | 3.415 | 1 | 0.0043 | 0.0049 | 0.0066 | 0.0088 | 0.0125 | 0.0163 | 22% |
| Si–Si | 3.416 | 1 | 0.0044 | 0.0050 | 0.0069 | 0.0093 | 0.0131 | 0.0171 | 22% |
| Si–Si | 3.418 | 1 | 0.0044 | 0.0050 | 0.0069 | 0.0093 | 0.0131 | 0.0171 | 22% |
| Si–Si | 3.432 | 1 | 0.0045 | 0.0051 | 0.0071 | 0.0096 | 0.0136 | 0.0177 | 30% |
| Si–Si | 3.433 | 1 | 0.0045 | 0.0051 | 0.0071 | 0.0095 | 0.0136 | 0.0177 | 30% |
| Si–Ni | 2.289 | 1 | 0.0028 | 0.0030 | 0.0038 | 0.0050 | 0.0069 | 0.0089 | 66% |
| Si–Ni | 2.293 | 1 | 0.0028 | 0.0030 | 0.0038 | 0.0050 | 0.0069 | 0.0089 | 58% |
| Si–Ni | 2.293 | 1 | 0.0028 | 0.0030 | 0.0038 | 0.0050 | 0.0069 | 0.0089 | 58% |
| Si–Ni | 2.293 | 1 | 0.0028 | 0.0030 | 0.0038 | 0.0050 | 0.0069 | 0.0089 | 58% |
| Si–Ni | 2.295 | 1 | 0.0028 | 0.0030 | 0.0038 | 0.0050 | 0.0069 | 0.0090 | 58% |
| Si–Ni | 2.300 | 2 | 0.0028 | 0.0031 | 0.0039 | 0.0051 | 0.0071 | 0.0093 | 55% |
| Si–Ni | 2.302 | 1 | 0.0029 | 0.0031 | 0.0040 | 0.0052 | 0.0073 | 0.0094 | 62% |
| Si–Ni | 2.302 | 1 | 0.0029 | 0.0031 | 0.0040 | 0.0052 | 0.0072 | 0.0093 | 60% |
| Si–Ni | 2.309 | 1 | 0.0028 | 0.0031 | 0.0040 | 0.0052 | 0.0072 | 0.0093 | 52% |
| Si–Ni | 2.310 | 1 | 0.0030 | 0.0032 | 0.0041 | 0.0054 | 0.0075 | 0.0097 | 60% |
| Si–Ni | 2.310 | 1 | 0.0028 | 0.0031 | 0.0040 | 0.0052 | 0.0072 | 0.0094 | 52% |
| Si–Ni | 2.311 | 1 | 0.0030 | 0.0033 | 0.0043 | 0.0057 | 0.0080 | 0.0104 | 58% |
| Si–Ni | 2.313 | 1 | 0.0029 | 0.0031 | 0.0040 | 0.0053 | 0.0073 | 0.0095 | 51% |
| Si–Ni | 2.313 | 1 | 0.0029 | 0.0031 | 0.0040 | 0.0052 | 0.0073 | 0.0095 | 51% |
| Si–Ni | 2.314 | 1 | 0.0029 | 0.0031 | 0.0040 | 0.0053 | 0.0073 | 0.0095 | 51% |
| Si–Ni | 2.315 | 1 | 0.0029 | 0.0031 | 0.0040 | 0.0053 | 0.0074 | 0.0096 | 51% |
| Si–Ni | 2.319 | 1 | 0.0029 | 0.0031 | 0.0040 | 0.0053 | 0.0074 | 0.0096 | 50% |
| Si–Ni | 2.321 | 1 | 0.0029 | 0.0031 | 0.0041 | 0.0054 | 0.0075 | 0.0097 | 50% |
| Si–Ni | 2.321 | 1 | 0.0029 | 0.0031 | 0.0041 | 0.0053 | 0.0075 | 0.0097 | 50% |
| Si–Ni | 2.322 | 1 | 0.0029 | 0.0032 | 0.0041 | 0.0054 | 0.0075 | 0.0098 | 50% |
| Si–Ni | 2.325 | 1 | 0.0030 | 0.0033 | 0.0043 | 0.0057 | 0.0080 | 0.0104 | 55% |
| Si–Ni | 2.325 | 1 | 0.0029 | 0.0033 | 0.0043 | 0.0057 | 0.0079 | 0.0103 | 54% |
| Si–Ni | 2.325 | 1 | 0.0029 | 0.0032 | 0.0042 | 0.0055 | 0.0077 | 0.0101 | 49% |
| Si–Ni | 2.326 | 1 | 0.0030 | 0.0033 | 0.0043 | 0.0057 | 0.0080 | 0.0105 | 55% |
| Si–Ni | 2.326 | 1 | 0.0030 | 0.0033 | 0.0044 | 0.0057 | 0.0080 | 0.0105 | 55% |
| Si–Ni | 2.326 | 1 | 0.0030 | 0.0033 | 0.0043 | 0.0057 | 0.0080 | 0.0104 | 55% |
| Si–Ni | 2.326 | 1 | 0.0030 | 0.0033 | 0.0043 | 0.0057 | 0.0080 | 0.0104 | 55% |
| Si–Ni | 2.327 | 1 | 0.0030 | 0.0033 | 0.0044 | 0.0058 | 0.0081 | 0.0105 | 55% |
| Si–Ni | 2.327 | 1 | 0.0030 | 0.0033 | 0.0043 | 0.0057 | 0.0080 | 0.0104 | 55% |
| Si–Ni | 2.327 | 1 | 0.0030 | 0.0033 | 0.0044 | 0.0057 | 0.0081 | 0.0105 | 55% |
| Si–Ni | 2.327 | 1 | 0.0029 | 0.0032 | 0.0042 | 0.0056 | 0.0078 | 0.0101 | 49% |
| Si–Ni | 2.328 | 1 | 0.0030 | 0.0033 | 0.0043 | 0.0057 | 0.0080 | 0.0104 | 53% |
| Si–Ni | 2.330 | 1 | 0.0031 | 0.0034 | 0.0044 | 0.0058 | 0.0082 | 0.0106 | 58% |
| Si–Ni | 2.331 | 1 | 0.0031 | 0.0034 | 0.0044 | 0.0058 | 0.0082 | 0.0107 | 58% |
| Si–Ni | 2.335 | 1 | 0.0032 | 0.0035 | 0.0046 | 0.0061 | 0.0086 | 0.0112 | 58% |
| Si–Ni | 2.337 | 1 | 0.0031 | 0.0033 | 0.0044 | 0.0058 | 0.0081 | 0.0105 | 56% |
| Si–Ni | 2.337 | 1 | 0.0031 | 0.0033 | 0.0043 | 0.0057 | 0.0080 | 0.0104 | 55% |
| Si–Ni | 2.337 | 1 | 0.0031 | 0.0034 | 0.0046 | 0.0061 | 0.0086 | 0.0111 | 55% |
| Si–Ni | 2.338 | 1 | 0.0032 | 0.0035 | 0.0047 | 0.0062 | 0.0087 | 0.0113 | 57% |
| Si–Ni | 2.338 | 1 | 0.0030 | 0.0033 | 0.0043 | 0.0057 | 0.0080 | 0.0104 | 56% |
| Si–Ni | 2.338 | 2 | 0.0032 | 0.0035 | 0.0046 | 0.0060 | 0.0085 | 0.0111 | 57% |
| Si–Ni | 2.339 | 1 | 0.0029 | 0.0032 | 0.0041 | 0.0053 | 0.0075 | 0.0097 | 49% |
| Si–Ni | 2.339 | 1 | 0.0031 | 0.0035 | 0.0048 | 0.0065 | 0.0092 | 0.0119 | 52% |
| Si–Ni | 2.341 | 1 | 0.0031 | 0.0034 | 0.0044 | 0.0058 | 0.0082 | 0.0106 | 56% |
| Si–Ni | 2.341 | 1 | 0.0032 | 0.0036 | 0.0049 | 0.0065 | 0.0092 | 0.0120 | 52% |
| Si–Ni | 2.341 | 1 | 0.0031 | 0.0035 | 0.0047 | 0.0062 | 0.0088 | 0.0114 | 54% |
| Si–Ni | 2.342 | 1 | 0.0031 | 0.0034 | 0.0045 | 0.0059 | 0.0083 | 0.0108 | 46% |
| Si–Ni | 2.345 | 1 | 0.0031 | 0.0034 | 0.0045 | 0.0059 | 0.0083 | 0.0108 | 55% |
| Si–Ni | 2.346 | 1 | 0.0032 | 0.0036 | 0.0048 | 0.0064 | 0.0090 | 0.0117 | 54% |
| Si–Ni | 2.348 | 1 | 0.0032 | 0.0036 | 0.0048 | 0.0064 | 0.0090 | 0.0118 | 54% |
| Si–Ni | 2.350 | 1 | 0.0032 | 0.0035 | 0.0046 | 0.0062 | 0.0087 | 0.0113 | 54% |
| Si–Ni | 2.350 | 1 | 0.0030 | 0.0032 | 0.0042 | 0.0055 | 0.0077 | 0.0100 | 47% |
| Si–Ni | 2.351 | 1 | 0.0033 | 0.0037 | 0.0051 | 0.0069 | 0.0098 | 0.0128 | 52% |
| Si–Ni | 2.351 | 1 | 0.0030 | 0.0034 | 0.0045 | 0.0060 | 0.0084 | 0.0109 | 48% |
| Si–Ni | 2.351 | 1 | 0.0032 | 0.0037 | 0.0051 | 0.0069 | 0.0098 | 0.0128 | 52% |
| Si–Ni | 2.352 | 2 | 0.0033 | 0.0038 | 0.0053 | 0.0071 | 0.0101 | 0.0132 | 54% |
| Si–Ni | 2.352 | 1 | 0.0033 | 0.0037 | 0.0051 | 0.0069 | 0.0099 | 0.0129 | 51% |
| Si–Ni | 2.354 | 1 | 0.0033 | 0.0037 | 0.0052 | 0.0070 | 0.0099 | 0.0129 | 52% |
| Si–Ni | 2.354 | 1 | 0.0031 | 0.0034 | 0.0045 | 0.0060 | 0.0085 | 0.0111 | 48% |
| Si–Ni | 2.354 | 1 | 0.0032 | 0.0037 | 0.0051 | 0.0068 | 0.0096 | 0.0126 | 50% |
| Si–Ni | 2.355 | 1 | 0.0030 | 0.0032 | 0.0042 | 0.0055 | 0.0077 | 0.0100 | 45% |
| Si–Ni | 2.356 | 1 | 0.0032 | 0.0037 | 0.0051 | 0.0069 | 0.0098 | 0.0127 | 50% |
| Si–Ni | 2.358 | 1 | 0.0032 | 0.0035 | 0.0047 | 0.0063 | 0.0088 | 0.0115 | 51% |
| Si–Ni | 2.358 | 1 | 0.0033 | 0.0035 | 0.0047 | 0.0063 | 0.0089 | 0.0116 | 51% |
| Si–Ni | 2.358 | 1 | 0.0031 | 0.0034 | 0.0045 | 0.0060 | 0.0084 | 0.0109 | 48% |
| Si–Ni | 2.359 | 1 | 0.0033 | 0.0035 | 0.0047 | 0.0063 | 0.0088 | 0.0115 | 51% |
| Si–Ni | 2.359 | 1 | 0.0033 | 0.0036 | 0.0047 | 0.0063 | 0.0089 | 0.0116 | 51% |
| Si–Ni | 2.359 | 1 | 0.0033 | 0.0037 | 0.0052 | 0.0070 | 0.0100 | 0.0130 | 50% |
| Si–Ni | 2.360 | 1 | 0.0033 | 0.0036 | 0.0047 | 0.0063 | 0.0089 | 0.0116 | 50% |
| Si–Ni | 2.360 | 1 | 0.0033 | 0.0036 | 0.0048 | 0.0063 | 0.0090 | 0.0117 | 51% |
| Si–Ni | 2.360 | 1 | 0.0033 | 0.0038 | 0.0052 | 0.0070 | 0.0100 | 0.0131 | 50% |
| Si–Ni | 2.360 | 1 | 0.0033 | 0.0036 | 0.0047 | 0.0063 | 0.0089 | 0.0116 | 51% |
| Si–Ni | 2.361 | 1 | 0.0030 | 0.0033 | 0.0043 | 0.0056 | 0.0079 | 0.0102 | 44% |
| Si–Ni | 2.361 | 1 | 0.0033 | 0.0036 | 0.0048 | 0.0064 | 0.0090 | 0.0117 | 51% |
| Si–Ni | 2.361 | 1 | 0.0030 | 0.0033 | 0.0043 | 0.0056 | 0.0079 | 0.0102 | 44% |
| Si–Ni | 2.361 | 1 | 0.0030 | 0.0033 | 0.0042 | 0.0056 | 0.0078 | 0.0102 | 44% |
| Si–Ni | 2.361 | 1 | 0.0033 | 0.0038 | 0.0052 | 0.0071 | 0.0101 | 0.0132 | 50% |
| Si–Ni | 2.362 | 1 | 0.0033 | 0.0038 | 0.0053 | 0.0071 | 0.0101 | 0.0132 | 49% |
| Si–Ni | 2.383 | 1 | 0.0035 | 0.0040 | 0.0056 | 0.0075 | 0.0107 | 0.0140 | 56% |
| Si–Ni | 2.384 | 1 | 0.0035 | 0.0040 | 0.0056 | 0.0076 | 0.0108 | 0.0141 | 56% |
| Si–Ni | 2.388 | 1 | 0.0033 | 0.0037 | 0.0050 | 0.0068 | 0.0096 | 0.0125 | 52% |
| Si–Ni | 2.390 | 1 | 0.0034 | 0.0040 | 0.0057 | 0.0077 | 0.0110 | 0.0144 | 46% |
| Si–Ni | 2.393 | 1 | 0.0036 | 0.0040 | 0.0056 | 0.0075 | 0.0107 | 0.0140 | 50% |
| Si–Ni | 2.394 | 1 | 0.0036 | 0.0040 | 0.0056 | 0.0075 | 0.0107 | 0.0141 | 50% |
| Si–Ni | 2.396 | 1 | 0.0034 | 0.0040 | 0.0057 | 0.0078 | 0.0112 | 0.0147 | 45% |
| Si–Ni | 2.398 | 1 | 0.0033 | 0.0037 | 0.0050 | 0.0067 | 0.0095 | 0.0125 | 43% |
| Si–Ni | 2.412 | 1 | 0.0034 | 0.0040 | 0.0056 | 0.0077 | 0.0109 | 0.0143 | 41% |
| Si–Ni | 2.412 | 1 | 0.0034 | 0.0039 | 0.0053 | 0.0072 | 0.0102 | 0.0134 | 44% |
| Si–Ni | 2.413 | 1 | 0.0034 | 0.0040 | 0.0057 | 0.0078 | 0.0111 | 0.0145 | 40% |
| Si–Ni | 2.414 | 1 | 0.0034 | 0.0040 | 0.0057 | 0.0078 | 0.0111 | 0.0145 | 40% |
| Si–Ni | 2.414 | 1 | 0.0034 | 0.0040 | 0.0056 | 0.0076 | 0.0109 | 0.0143 | 40% |
| Si–Ni | 2.415 | 1 | 0.0034 | 0.0038 | 0.0052 | 0.0070 | 0.0099 | 0.0130 | 40% |
| Si–Ni | 2.415 | 1 | 0.0034 | 0.0038 | 0.0052 | 0.0071 | 0.0100 | 0.0131 | 39% |
| Si–Ni | 2.419 | 1 | 0.0033 | 0.0038 | 0.0053 | 0.0071 | 0.0101 | 0.0132 | 30% |
| Si–Ni | 2.419 | 1 | 0.0033 | 0.0038 | 0.0053 | 0.0071 | 0.0101 | 0.0132 | 30% |
| Si–Ni | 2.419 | 1 | 0.0033 | 0.0038 | 0.0053 | 0.0071 | 0.0101 | 0.0132 | 30% |
| Si–Ni | 2.419 | 1 | 0.0034 | 0.0041 | 0.0058 | 0.0079 | 0.0113 | 0.0149 | 33% |
| Si–Ni | 2.420 | 1 | 0.0034 | 0.0038 | 0.0052 | 0.0070 | 0.0100 | 0.0130 | 40% |
| Si–Ni | 2.422 | 1 | 0.0034 | 0.0038 | 0.0053 | 0.0072 | 0.0102 | 0.0134 | 41% |
| Si–Ni | 2.422 | 1 | 0.0036 | 0.0043 | 0.0063 | 0.0086 | 0.0124 | 0.0163 | 42% |
| Si–Ni | 2.423 | 1 | 0.0036 | 0.0043 | 0.0063 | 0.0087 | 0.0124 | 0.0163 | 42% |
| Si–Ni | 2.424 | 1 | 0.0033 | 0.0038 | 0.0053 | 0.0071 | 0.0101 | 0.0133 | 29% |
| Si–Ni | 2.426 | 1 | 0.0033 | 0.0039 | 0.0055 | 0.0074 | 0.0105 | 0.0138 | 30% |
| Si–Ni | 2.429 | 1 | 0.0034 | 0.0040 | 0.0057 | 0.0077 | 0.0110 | 0.0144 | 30% |
| Si–Ni | 2.431 | 1 | 0.0035 | 0.0039 | 0.0055 | 0.0074 | 0.0106 | 0.0138 | 38% |
| Si–Ni | 2.435 | 1 | 0.0035 | 0.0041 | 0.0059 | 0.0081 | 0.0115 | 0.0151 | 37% |
| Si–Ni | 2.435 | 1 | 0.0035 | 0.0041 | 0.0059 | 0.0081 | 0.0116 | 0.0152 | 37% |
| Si–Ni | 2.435 | 1 | 0.0035 | 0.0041 | 0.0059 | 0.0081 | 0.0116 | 0.0152 | 37% |
| Si–Ni | 2.436 | 1 | 0.0035 | 0.0041 | 0.0059 | 0.0081 | 0.0116 | 0.0152 | 37% |
| Si–Ni | 2.436 | 1 | 0.0035 | 0.0041 | 0.0059 | 0.0081 | 0.0116 | 0.0152 | 36% |
| Si–Ni | 2.437 | 1 | 0.0036 | 0.0042 | 0.0060 | 0.0083 | 0.0119 | 0.0155 | 37% |
| Si–Ni | 2.437 | 1 | 0.0035 | 0.0042 | 0.0059 | 0.0081 | 0.0116 | 0.0152 | 36% |
| Si–Ni | 2.438 | 1 | 0.0036 | 0.0042 | 0.0061 | 0.0083 | 0.0119 | 0.0156 | 37% |
| Si–Ni | 2.438 | 1 | 0.0035 | 0.0040 | 0.0056 | 0.0076 | 0.0109 | 0.0142 | 37% |
| Si–Ni | 2.439 | 1 | 0.0034 | 0.0040 | 0.0057 | 0.0077 | 0.0110 | 0.0144 | 27% |
| Si–Ni | 2.450 | 2 | 0.0043 | 0.0057 | 0.0087 | 0.0123 | 0.0179 | 0.0236 | 41% |
| Si–Ni | 2.459 | 1 | 0.0036 | 0.0044 | 0.0065 | 0.0090 | 0.0129 | 0.0170 | 32% |
| Si–Ni | 2.469 | 1 | 0.0036 | 0.0044 | 0.0065 | 0.0089 | 0.0128 | 0.0168 | 28% |
| Si–Ni | 2.470 | 1 | 0.0036 | 0.0044 | 0.0065 | 0.0090 | 0.0129 | 0.0169 | 23% |
| Si–Ni | 2.473 | 1 | 0.0036 | 0.0044 | 0.0065 | 0.0090 | 0.0129 | 0.0169 | 23% |
| Si–Ni | 2.473 | 1 | 0.0036 | 0.0045 | 0.0066 | 0.0090 | 0.0130 | 0.0171 | 23% |
| Si–Ni | 2.473 | 1 | 0.0036 | 0.0044 | 0.0065 | 0.0090 | 0.0129 | 0.0170 | 23% |
| Si–Ni | 2.476 | 1 | 0.0037 | 0.0045 | 0.0067 | 0.0093 | 0.0134 | 0.0176 | 26% |
| Si–Ni | 2.517 | 1 | 0.0046 | 0.0062 | 0.0097 | 0.0138 | 0.0201 | 0.0265 | 26% |
| Si–Ni | 2.670 | 1 | 0.0068 | 0.0117 | 0.0206 | 0.0300 | 0.0445 | 0.0590 | −1% |
| Si–Ni | 2.702 | 1 | 0.0070 | 0.0119 | 0.0210 | 0.0306 | 0.0454 | 0.0602 | −7% |
| Si–Ni | 2.758 | 1 | 0.0068 | 0.0108 | 0.0187 | 0.0272 | 0.0402 | 0.0534 | −11% |
| Si–Ni | 2.759 | 1 | 0.0068 | 0.0108 | 0.0187 | 0.0273 | 0.0403 | 0.0535 | −11% |
| Si–Ni | 2.763 | 1 | 0.0066 | 0.0105 | 0.0181 | 0.0263 | 0.0389 | 0.0516 | −9% |
| Si–Ni | 2.771 | 1 | 0.0069 | 0.0112 | 0.0195 | 0.0284 | 0.0420 | 0.0558 | −12% |
| Si–Ni | 2.866 | 1 | 0.0066 | 0.0109 | 0.0190 | 0.0277 | 0.0410 | 0.0544 | −12% |
| In–Si | 2.710 | 1 | 0.0030 | 0.0035 | 0.0050 | 0.0068 | 0.0097 | 0.0127 | 52% |
| In–Si | 2.711 | 1 | 0.0030 | 0.0035 | 0.0050 | 0.0068 | 0.0097 | 0.0127 | 52% |
| In–Si | 2.711 | 1 | 0.0030 | 0.0035 | 0.0050 | 0.0068 | 0.0097 | 0.0127 | 52% |
| In–Si | 2.713 | 1 | 0.0030 | 0.0035 | 0.0050 | 0.0068 | 0.0098 | 0.0128 | 52% |
| In–Si | 2.713 | 1 | 0.0031 | 0.0041 | 0.0062 | 0.0086 | 0.0124 | 0.0163 | 70% |
| In–Si | 2.758 | 1 | 0.0034 | 0.0043 | 0.0064 | 0.0090 | 0.0130 | 0.0171 | 54% |
| In–Si | 2.781 | 1 | 0.0035 | 0.0047 | 0.0074 | 0.0103 | 0.0150 | 0.0198 | 54% |
| In–Si | 2.856 | 1 | 0.0042 | 0.0067 | 0.0111 | 0.0160 | 0.0235 | 0.0311 | 47% |
| In–Si | 2.885 | 1 | 0.0044 | 0.0069 | 0.0116 | 0.0166 | 0.0245 | 0.0324 | 56% |
| In–Si | 2.888 | 1 | 0.0045 | 0.0070 | 0.0118 | 0.0170 | 0.0250 | 0.0330 | 56% |
| In–Si | 2.897 | 1 | 0.0034 | 0.0042 | 0.0064 | 0.0089 | 0.0129 | 0.0169 | 38% |
| In–Si | 2.898 | 1 | 0.0034 | 0.0043 | 0.0064 | 0.0089 | 0.0129 | 0.0170 | 38% |
| In–Si | 2.899 | 1 | 0.0034 | 0.0042 | 0.0064 | 0.0089 | 0.0129 | 0.0170 | 38% |
| In–Si | 2.899 | 1 | 0.0034 | 0.0042 | 0.0064 | 0.0089 | 0.0129 | 0.0170 | 38% |
| In–Si | 2.900 | 1 | 0.0034 | 0.0043 | 0.0064 | 0.0090 | 0.0130 | 0.0171 | 38% |
| In–Si | 2.900 | 1 | 0.0034 | 0.0042 | 0.0064 | 0.0089 | 0.0129 | 0.0170 | 38% |
| In–Si | 2.900 | 1 | 0.0034 | 0.0043 | 0.0064 | 0.0090 | 0.0130 | 0.0171 | 37% |
| In–Si | 2.902 | 1 | 0.0034 | 0.0043 | 0.0064 | 0.0090 | 0.0130 | 0.0171 | 38% |
| In–Si | 2.916 | 1 | 0.0037 | 0.0054 | 0.0087 | 0.0124 | 0.0181 | 0.0240 | 38% |
| In–Si | 2.917 | 1 | 0.0037 | 0.0054 | 0.0087 | 0.0124 | 0.0181 | 0.0239 | 37% |
| In–Si | 2.929 | 1 | 0.0037 | 0.0053 | 0.0084 | 0.0119 | 0.0174 | 0.0230 | 37% |
| In–Si | 2.930 | 1 | 0.0037 | 0.0054 | 0.0087 | 0.0123 | 0.0180 | 0.0237 | 38% |
| In–Si | 2.931 | 1 | 0.0036 | 0.0048 | 0.0074 | 0.0105 | 0.0152 | 0.0201 | 41% |
| In–Si | 2.940 | 1 | 0.0036 | 0.0048 | 0.0075 | 0.0105 | 0.0153 | 0.0201 | 40% |
| In–Si | 3.079 | 1 | 0.0036 | 0.0051 | 0.0081 | 0.0115 | 0.0168 | 0.0222 | 31% |
| In–Si | 3.291 | 1 | 0.0041 | 0.0058 | 0.0094 | 0.0134 | 0.0196 | 0.0259 | 30% |
| In–Si | 3.389 | 1 | 0.0039 | 0.0062 | 0.0104 | 0.0149 | 0.0219 | 0.0290 | 21% |
| In–Si | 3.420 | 1 | 0.0034 | 0.0045 | 0.0069 | 0.0097 | 0.0140 | 0.0185 | 23% |
| In–Si | 3.420 | 1 | 0.0034 | 0.0045 | 0.0069 | 0.0097 | 0.0141 | 0.0186 | 23% |
| In–Si | 3.422 | 1 | 0.0034 | 0.0045 | 0.0070 | 0.0098 | 0.0142 | 0.0187 | 23% |
| In–Si | 3.423 | 1 | 0.0034 | 0.0045 | 0.0069 | 0.0097 | 0.0141 | 0.0185 | 23% |
| In–Si | 3.439 | 1 | 0.0039 | 0.0062 | 0.0102 | 0.0147 | 0.0216 | 0.0285 | 22% |
| Ni–Ni | 2.379 | 1 | 0.0019 | 0.0020 | 0.0025 | 0.0032 | 0.0045 | 0.0058 | 54% |
| Ni–Ni | 2.380 | 1 | 0.0018 | 0.0019 | 0.0025 | 0.0032 | 0.0044 | 0.0057 | 53% |
| Ni–Ni | 2.381 | 1 | 0.0018 | 0.0020 | 0.0025 | 0.0032 | 0.0044 | 0.0057 | 53% |
| Ni–Ni | 2.382 | 2 | 0.0019 | 0.0020 | 0.0025 | 0.0032 | 0.0044 | 0.0058 | 53% |
| Ni–Ni | 2.383 | 1 | 0.0019 | 0.0020 | 0.0025 | 0.0032 | 0.0045 | 0.0058 | 53% |
| Ni–Ni | 2.384 | 1 | 0.0018 | 0.0020 | 0.0025 | 0.0032 | 0.0044 | 0.0058 | 53% |
| Ni–Ni | 2.385 | 1 | 0.0019 | 0.0020 | 0.0025 | 0.0033 | 0.0046 | 0.0059 | 53% |
| Ni–Ni | 2.452 | 1 | 0.0022 | 0.0025 | 0.0033 | 0.0045 | 0.0063 | 0.0083 | 61% |
| Ni–Ni | 2.472 | 2 | 0.0025 | 0.0028 | 0.0039 | 0.0053 | 0.0076 | 0.0100 | 57% |
| Ni–Ni | 2.486 | 1 | 0.0023 | 0.0025 | 0.0035 | 0.0047 | 0.0066 | 0.0087 | 58% |
| Ni–Ni | 2.487 | 1 | 0.0023 | 0.0026 | 0.0036 | 0.0048 | 0.0069 | 0.0090 | 59% |
| Ni–Ni | 2.488 | 1 | 0.0023 | 0.0025 | 0.0035 | 0.0047 | 0.0067 | 0.0087 | 58% |
| Ni–Ni | 2.489 | 1 | 0.0023 | 0.0026 | 0.0036 | 0.0048 | 0.0069 | 0.0090 | 59% |
| Ni–Ni | 2.489 | 1 | 0.0023 | 0.0026 | 0.0035 | 0.0047 | 0.0067 | 0.0088 | 58% |
| Ni–Ni | 2.493 | 1 | 0.0023 | 0.0026 | 0.0037 | 0.0050 | 0.0071 | 0.0093 | 59% |
| Ni–Ni | 2.496 | 1 | 0.0023 | 0.0026 | 0.0036 | 0.0048 | 0.0069 | 0.0090 | 58% |
| Ni–Ni | 2.523 | 1 | 0.0026 | 0.0031 | 0.0045 | 0.0062 | 0.0089 | 0.0118 | 60% |
| Ni–Ni | 2.524 | 1 | 0.0027 | 0.0031 | 0.0045 | 0.0062 | 0.0090 | 0.0118 | 60% |
| Ni–Ni | 2.530 | 1 | 0.0027 | 0.0031 | 0.0045 | 0.0063 | 0.0090 | 0.0118 | 58% |
| Ni–Ni | 2.534 | 1 | 0.0027 | 0.0031 | 0.0046 | 0.0063 | 0.0092 | 0.0120 | 58% |
| Ni–Ni | 2.543 | 1 | 0.0027 | 0.0030 | 0.0044 | 0.0060 | 0.0087 | 0.0114 | 55% |
| Ni–Ni | 2.543 | 1 | 0.0027 | 0.0030 | 0.0044 | 0.0061 | 0.0087 | 0.0114 | 55% |
| Ni–Ni | 2.544 | 1 | 0.0027 | 0.0030 | 0.0044 | 0.0061 | 0.0087 | 0.0114 | 55% |
| Ni–Ni | 2.544 | 1 | 0.0027 | 0.0031 | 0.0044 | 0.0061 | 0.0088 | 0.0115 | 55% |
| Ni–Ni | 2.544 | 1 | 0.0027 | 0.0030 | 0.0044 | 0.0061 | 0.0087 | 0.0115 | 55% |
| Ni–Ni | 2.545 | 1 | 0.0027 | 0.0031 | 0.0044 | 0.0061 | 0.0088 | 0.0116 | 55% |
| Ni–Ni | 2.548 | 1 | 0.0027 | 0.0031 | 0.0044 | 0.0061 | 0.0088 | 0.0115 | 55% |
| Ni–Ni | 2.549 | 1 | 0.0027 | 0.0031 | 0.0044 | 0.0061 | 0.0088 | 0.0116 | 55% |
| Ni–Ni | 2.551 | 1 | 0.0028 | 0.0033 | 0.0049 | 0.0068 | 0.0098 | 0.0129 | 49% |
| Ni–Ni | 2.574 | 1 | 0.0028 | 0.0033 | 0.0050 | 0.0070 | 0.0101 | 0.0133 | 44% |
| Ni–Ni | 2.578 | 1 | 0.0029 | 0.0035 | 0.0053 | 0.0075 | 0.0108 | 0.0143 | 51% |
| Ni–Ni | 2.586 | 1 | 0.0030 | 0.0036 | 0.0054 | 0.0076 | 0.0110 | 0.0145 | 52% |
| Ni–Ni | 2.588 | 1 | 0.0030 | 0.0036 | 0.0055 | 0.0076 | 0.0111 | 0.0146 | 52% |
| Ni–Ni | 2.592 | 1 | 0.0029 | 0.0035 | 0.0052 | 0.0073 | 0.0105 | 0.0139 | 44% |
| Ni–Ni | 2.598 | 1 | 0.0029 | 0.0035 | 0.0053 | 0.0074 | 0.0108 | 0.0142 | 44% |
| Ni–Ni | 2.602 | 1 | 0.0029 | 0.0035 | 0.0053 | 0.0074 | 0.0107 | 0.0141 | 43% |
| Ni–Ni | 2.606 | 1 | 0.0029 | 0.0035 | 0.0053 | 0.0074 | 0.0108 | 0.0142 | 41% |
| Ni–Ni | 2.611 | 1 | 0.0029 | 0.0036 | 0.0054 | 0.0076 | 0.0110 | 0.0145 | 41% |
| In–Ni | 2.513 | 1 | 0.0019 | 0.0022 | 0.0032 | 0.0044 | 0.0064 | 0.0084 | 62% |
| In–Ni | 2.584 | 1 | 0.0022 | 0.0027 | 0.0042 | 0.0058 | 0.0085 | 0.0112 | 51% |
| In–Ni | 2.649 | 1 | 0.0024 | 0.0030 | 0.0047 | 0.0066 | 0.0097 | 0.0128 | 42% |
| In–Ni | 2.649 | 1 | 0.0024 | 0.0030 | 0.0047 | 0.0066 | 0.0097 | 0.0127 | 42% |
| In–Ni | 2.650 | 1 | 0.0024 | 0.0030 | 0.0047 | 0.0067 | 0.0097 | 0.0128 | 42% |
| In–Ni | 2.656 | 1 | 0.0024 | 0.0030 | 0.0048 | 0.0067 | 0.0098 | 0.0129 | 41% |
| In–Ni | 2.664 | 1 | 0.0027 | 0.0037 | 0.0061 | 0.0087 | 0.0127 | 0.0169 | 55% |
| In–Ni | 2.667 | 1 | 0.0029 | 0.0040 | 0.0066 | 0.0095 | 0.0139 | 0.0184 | 62% |
| In–Ni | 2.681 | 1 | 0.0026 | 0.0035 | 0.0057 | 0.0082 | 0.0120 | 0.0159 | 46% |
| In–Ni | 2.696 | 1 | 0.0029 | 0.0041 | 0.0069 | 0.0099 | 0.0146 | 0.0193 | 50% |
| In–Ni | 2.717 | 1 | 0.0027 | 0.0040 | 0.0066 | 0.0095 | 0.0139 | 0.0184 | 41% |
| In–Ni | 2.735 | 1 | 0.0029 | 0.0042 | 0.0070 | 0.0100 | 0.0148 | 0.0195 | 42% |
| In–Ni | 2.745 | 1 | 0.0029 | 0.0041 | 0.0068 | 0.0097 | 0.0143 | 0.0190 | 37% |
| In–Ni | 2.746 | 1 | 0.0029 | 0.0041 | 0.0068 | 0.0098 | 0.0144 | 0.0191 | 37% |
| In–Ni | 2.746 | 2 | 0.0029 | 0.0041 | 0.0069 | 0.0099 | 0.0145 | 0.0192 | 37% |
| In–Ni | 2.747 | 1 | 0.0029 | 0.0041 | 0.0068 | 0.0098 | 0.0145 | 0.0192 | 37% |
| In–Ni | 2.747 | 1 | 0.0029 | 0.0043 | 0.0072 | 0.0104 | 0.0153 | 0.0202 | 40% |
| In–Ni | 2.747 | 1 | 0.0029 | 0.0041 | 0.0069 | 0.0099 | 0.0145 | 0.0192 | 37% |
| In–Ni | 2.748 | 1 | 0.0029 | 0.0041 | 0.0069 | 0.0099 | 0.0145 | 0.0193 | 37% |
| In–Ni | 2.748 | 1 | 0.0029 | 0.0041 | 0.0069 | 0.0099 | 0.0146 | 0.0193 | 37% |
| In–Ni | 2.765 | 1 | 0.0033 | 0.0050 | 0.0086 | 0.0125 | 0.0185 | 0.0245 | 30% |
| In–Ni | 2.768 | 1 | 0.0034 | 0.0052 | 0.0089 | 0.0130 | 0.0192 | 0.0255 | 30% |
| In–Ni | 2.769 | 1 | 0.0034 | 0.0051 | 0.0088 | 0.0128 | 0.0189 | 0.0250 | 30% |
| In–Ni | 2.769 | 1 | 0.0034 | 0.0052 | 0.0089 | 0.0129 | 0.0191 | 0.0254 | 30% |
| In–Ni | 2.772 | 1 | 0.0032 | 0.0051 | 0.0087 | 0.0126 | 0.0187 | 0.0248 | 44% |
| In–Ni | 2.773 | 1 | 0.0032 | 0.0051 | 0.0087 | 0.0127 | 0.0187 | 0.0248 | 44% |
| In–Ni | 2.790 | 1 | 0.0033 | 0.0053 | 0.0093 | 0.0135 | 0.0199 | 0.0264 | 40% |
| In–Ni | 2.799 | 1 | 0.0033 | 0.0054 | 0.0093 | 0.0136 | 0.0200 | 0.0266 | 38% |
| In–Ni | 2.930 | 1 | 0.0047 | 0.0094 | 0.0174 | 0.0257 | 0.0382 | 0.0508 | 14% |
| In–Ni | 2.982 | 1 | 0.0034 | 0.0062 | 0.0111 | 0.0162 | 0.0241 | 0.0320 | 12% |
| In–Ni | 2.994 | 1 | 0.0054 | 0.0120 | 0.0225 | 0.0333 | 0.0497 | 0.0661 | 2% |
| In–In | 2.974 | 1 | 0.0026 | 0.0045 | 0.0081 | 0.0118 | 0.0175 | 0.0232 | 58% |
| In–In | 2.974 | 2 | 0.0023 | 0.0033 | 0.0057 | 0.0083 | 0.0122 | 0.0162 | 52% |
| In–In | 2.975 | 1 | 0.0028 | 0.0050 | 0.0091 | 0.0133 | 0.0197 | 0.0262 | 77% |
| In–In | 2.976 | 2 | 0.0023 | 0.0033 | 0.0057 | 0.0083 | 0.0122 | 0.0162 | 52% |
| In–In | 2.978 | 1 | 0.0029 | 0.0051 | 0.0092 | 0.0136 | 0.0202 | 0.0268 | 78% |
| In–In | 2.999 | 1 | 0.0028 | 0.0047 | 0.0084 | 0.0123 | 0.0183 | 0.0243 | 65% |
| In–In | 3.000 | 1 | 0.0028 | 0.0048 | 0.0086 | 0.0126 | 0.0187 | 0.0248 | 67% |
| In–In | 3.003 | 1 | 0.0028 | 0.0049 | 0.0087 | 0.0128 | 0.0190 | 0.0252 | 67% |
| In–In | 3.027 | 1 | 0.0029 | 0.0054 | 0.0099 | 0.0145 | 0.0216 | 0.0287 | 62% |
| In–In | 3.029 | 1 | 0.0030 | 0.0054 | 0.0099 | 0.0145 | 0.0216 | 0.0287 | 81% |
| In–In | 3.034 | 1 | 0.0030 | 0.0053 | 0.0096 | 0.0141 | 0.0209 | 0.0278 | 63% |
| In–In | 3.035 | 1 | 0.0031 | 0.0056 | 0.0101 | 0.0149 | 0.0221 | 0.0294 | 81% |
| In–In | 3.047 | 1 | 0.0031 | 0.0058 | 0.0106 | 0.0156 | 0.0233 | 0.0309 | 81% |
| In–In | 3.053 | 1 | 0.0031 | 0.0062 | 0.0114 | 0.0168 | 0.0250 | 0.0332 | 50% |
| In–In | 3.060 | 1 | 0.0030 | 0.0056 | 0.0102 | 0.0150 | 0.0223 | 0.0297 | 57% |
| In–In | 3.065 | 1 | 0.0033 | 0.0065 | 0.0121 | 0.0178 | 0.0265 | 0.0352 | 73% |
| In–In | 3.074 | 1 | 0.0033 | 0.0068 | 0.0125 | 0.0185 | 0.0275 | 0.0366 | 73% |
| In–In | 3.087 | 1 | 0.0034 | 0.0073 | 0.0137 | 0.0202 | 0.0301 | 0.0401 | 65% |
| In–In | 3.096 | 1 | 0.0035 | 0.0076 | 0.0143 | 0.0211 | 0.0315 | 0.0419 | 64% |
| In–In | 3.097 | 1 | 0.0035 | 0.0079 | 0.0148 | 0.0220 | 0.0328 | 0.0436 | 59% |
| In–In | 3.098 | 1 | 0.0027 | 0.0048 | 0.0086 | 0.0126 | 0.0188 | 0.0249 | 43% |
| In–In | 3.100 | 1 | 0.0032 | 0.0063 | 0.0116 | 0.0171 | 0.0255 | 0.0339 | 40% |
| In–In | 3.115 | 1 | 0.0028 | 0.0050 | 0.0090 | 0.0133 | 0.0197 | 0.0262 | 43% |
| In–In | 3.166 | 1 | 0.0041 | 0.0096 | 0.0182 | 0.0270 | 0.0402 | 0.0536 | 41% |
| In–In | 3.167 | 1 | 0.0043 | 0.0106 | 0.0203 | 0.0301 | 0.0450 | 0.0599 | 64% |
| In–In | 3.172 | 1 | 0.0042 | 0.0097 | 0.0184 | 0.0273 | 0.0408 | 0.0543 | 71% |
| In–In | 3.195 | 1 | 0.0041 | 0.0095 | 0.0179 | 0.0266 | 0.0397 | 0.0528 | 47% |
| In–In | 3.198 | 1 | 0.0040 | 0.0098 | 0.0186 | 0.0276 | 0.0412 | 0.0548 | 28% |
| In–In | 3.221 | 1 | 0.0039 | 0.0089 | 0.0168 | 0.0250 | 0.0373 | 0.0496 | 33% |
| In–In | 3.239 | 1 | 0.0042 | 0.0102 | 0.0195 | 0.0289 | 0.0432 | 0.0575 | 27% |
| In–In | 3.264 | 1 | 0.0041 | 0.0098 | 0.0186 | 0.0277 | 0.0413 | 0.0550 | 27% |
| In–In | 3.273 | 1 | 0.0031 | 0.0058 | 0.0105 | 0.0155 | 0.0231 | 0.0307 | 31% |
| In–In | 3.293 | 1 | 0.0048 | 0.0130 | 0.0251 | 0.0373 | 0.0558 | 0.0743 | 52% |
| In–In | 3.294 | 1 | 0.0030 | 0.0058 | 0.0106 | 0.0156 | 0.0231 | 0.0308 | 28% |
| In–In | 3.296 | 1 | 0.0030 | 0.0054 | 0.0098 | 0.0144 | 0.0214 | 0.0284 | 20% |
| In–In | 3.298 | 1 | 0.0030 | 0.0054 | 0.0098 | 0.0144 | 0.0214 | 0.0285 | 20% |
| In–In | 3.301 | 1 | 0.0048 | 0.0129 | 0.0248 | 0.0369 | 0.0552 | 0.0735 | 40% |
| In–In | 3.302 | 1 | 0.0030 | 0.0054 | 0.0099 | 0.0145 | 0.0216 | 0.0286 | 20% |
| In–In | 3.302 | 1 | 0.0040 | 0.0095 | 0.0181 | 0.0268 | 0.0400 | 0.0533 | 22% |
| In–In | 3.303 | 1 | 0.0030 | 0.0054 | 0.0099 | 0.0145 | 0.0216 | 0.0287 | 20% |
| In–In | 3.346 | 1 | 0.0042 | 0.0104 | 0.0198 | 0.0294 | 0.0439 | 0.0584 | 23% |
| In–In | 3.353 | 1 | 0.0042 | 0.0104 | 0.0197 | 0.0293 | 0.0438 | 0.0582 | 23% |
| In–In | 3.437 | 1 | 0.0062 | 0.0188 | 0.0366 | 0.0546 | 0.0817 | 0.1089 | 31% |
| In–In | 3.447 | 1 | 0.0061 | 0.0183 | 0.0355 | 0.0530 | 0.0793 | 0.1057 | 30% |
| In–In | 3.576 | 1 | 0.0053 | 0.0148 | 0.0286 | 0.0427 | 0.0638 | 0.0850 | 29% |
| In–In | 3.583 | 1 | 0.0053 | 0.0146 | 0.0281 | 0.0419 | 0.0627 | 0.0835 | 29% |
| In–In | 3.693 | 1 | 0.0049 | 0.0133 | 0.0255 | 0.0380 | 0.0567 | 0.0756 | 3% |
| In–In | 3.753 | 1 | 0.0032 | 0.0060 | 0.0110 | 0.0162 | 0.0242 | 0.0321 | 12% |
| In–In | 3.753 | 1 | 0.0032 | 0.0060 | 0.0110 | 0.0162 | 0.0241 | 0.0320 | 12% |
| In–In | 3.753 | 1 | 0.0090 | 0.0324 | 0.0637 | 0.0952 | 0.1426 | 0.1901 | −2% |
| In–In | 3.753 | 1 | 0.0146 | 0.0611 | 0.1212 | 0.1816 | 0.2722 | 0.3629 | −4% |
| In–In | 3.753 | 1 | 0.0036 | 0.0073 | 0.0136 | 0.0201 | 0.0299 | 0.0398 | 17% |
| In–In | 3.753 | 1 | 0.0073 | 0.0241 | 0.0472 | 0.0706 | 0.1057 | 0.1408 | −9% |
| In–In | 3.753 | 1 | 0.0038 | 0.0085 | 0.0161 | 0.0238 | 0.0355 | 0.0473 | 9% |
| In–In | 3.753 | 1 | 0.0035 | 0.0070 | 0.0130 | 0.0192 | 0.0287 | 0.0381 | 12% |
| In–In | 3.753 | 1 | 0.0032 | 0.0060 | 0.0110 | 0.0163 | 0.0242 | 0.0322 | 12% |
| In–In | 3.753 | 1 | 0.0032 | 0.0060 | 0.0110 | 0.0163 | 0.0242 | 0.0322 | 12% |
| In–In | 3.753 | 1 | 0.0064 | 0.0194 | 0.0378 | 0.0564 | 0.0844 | 0.1124 | 23% |
| In–In | 3.753 | 1 | 0.0089 | 0.0321 | 0.0632 | 0.0946 | 0.1417 | 0.1888 | −12% |
| In–In | 3.753 | 1 | 0.0078 | 0.0270 | 0.0529 | 0.0790 | 0.1183 | 0.1577 | −11% |
| In–In | 3.753 | 1 | 0.0073 | 0.0240 | 0.0469 | 0.0701 | 0.1049 | 0.1398 | −8% |
| In–In | 3.753 | 1 | 0.0037 | 0.0079 | 0.0148 | 0.0218 | 0.0326 | 0.0433 | 12% |
| In–In | 3.753 | 1 | 0.0080 | 0.0278 | 0.0546 | 0.0816 | 0.1221 | 0.1628 | 3% |
| In–In | 3.818 | 1 | 0.0063 | 0.0198 | 0.0386 | 0.0576 | 0.0863 | 0.1149 | 1% |

Where a shell is narrow, a measurement sees its thermal σ² and the static variance of its lengths added together. By kind, and split at any gap of over 0.2 Å, these are:

| Pair | Contacts in the primitive cell | Mean length (Å) | Static variance (Å²) | Thermal σ² at 20 K (Å²) | At 300 K | Range of lengths (Å) | Range of σ² at 300 K |
| --- | --- | --- | --- | --- | --- | --- | --- |
| Si–Si | 80 | 3.076 | 0.1051 | 0.0047 | 0.0107 | 2.576 to 3.433 | 0.0069 to 0.0233 |
| Si–Ni | 135 | 2.390 | 0.0100 | 0.0034 | 0.0078 | 2.289 to 2.866 | 0.0050 to 0.0306 |
| In–Si from 2.71 Å | 25 | 2.863 | 0.0086 | 0.0035 | 0.0103 | 2.710 to 3.079 | 0.0068 to 0.0170 |
| In–Si from 3.29 Å | 7 | 3.401 | 0.0022 | 0.0036 | 0.0117 | 3.291 to 3.439 | 0.0097 to 0.0149 |
| Ni–Ni | 40 | 2.506 | 0.0054 | 0.0025 | 0.0055 | 2.379 to 2.611 | 0.0032 to 0.0076 |
| In–Ni | 32 | 2.740 | 0.0092 | 0.0030 | 0.0113 | 2.513 to 2.994 | 0.0044 to 0.0333 |
| In–In | 66 | 3.325 | 0.0876 | 0.0042 | 0.0302 | 2.974 to 3.818 | 0.0083 to 0.1816 |

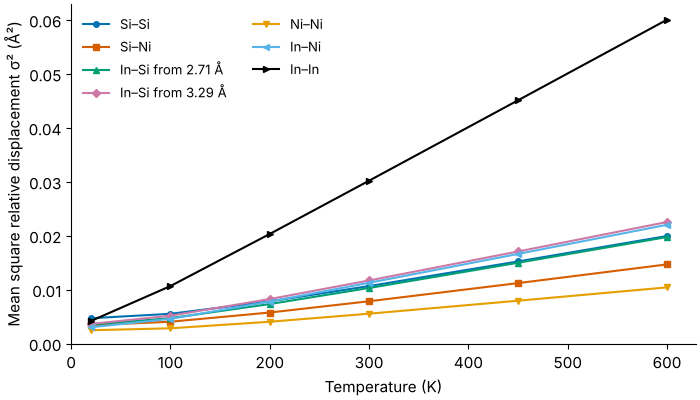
The mean σ² of each kind of near contact in S21. A stiff bond has a small value that rises slowly.

#### Pair distribution

Every pair within 13.5 Å adds a Gaussian of variance σ² at its distance. With ρᵢⱼ(r) the pairs of two elements per Å and per atom, each counted from both of its atoms, ρ the atoms per Å³ and w an element's weight, G(r) = Σ wᵢ·wⱼ·ρᵢⱼ(r)/(⟨w⟩²·r) − 4πr·ρ. Here ρ = 1/15.121. For X-rays w is taken as the atomic number, and for neutrons it is the natural element's scattering length in pymatgen's table. At 300 K, in 1/Å²:

| r (Å) | X-rays | neutrons |
| --- | --- | --- |
| 1.20 | −1.00 | −1.00 |
| 1.30 | −1.08 | −1.08 |
| 1.40 | −1.16 | −1.16 |
| 1.50 | −1.25 | −1.25 |
| 1.60 | −1.33 | −1.33 |
| 1.70 | −1.41 | −1.41 |
| 1.80 | −1.50 | −1.50 |
| 1.90 | −1.58 | −1.58 |
| 2.00 | −1.66 | −1.66 |
| 2.10 | −1.71 | −1.67 |
| 2.20 | −1.07 | −0.27 |
| 2.30 | 1.47 | 5.22 |
| 2.40 | 2.52 | 7.88 |
| 2.50 | 1.52 | 5.53 |
| 2.60 | 1.08 | 2.91 |
| 2.70 | 0.90 | 0.55 |
| 2.80 | 0.60 | −0.58 |
| 2.90 | 0.84 | −1.22 |
| 3.00 | 1.18 | −1.63 |
| 3.10 | 0.65 | −1.89 |
| 3.20 | 0.02 | −1.93 |
| 3.30 | −0.36 | −1.82 |
| 3.40 | −0.84 | −1.77 |
| 3.50 | −1.28 | −1.63 |
| 3.60 | −1.05 | −0.72 |
| 3.70 | −0.36 | 0.70 |
| 3.80 | −0.33 | 0.90 |
| 3.90 | −0.86 | 0.00 |
| 4.00 | −0.90 | −0.23 |
| 4.10 | −0.43 | 0.76 |
| 4.20 | −0.01 | 1.89 |
| 4.30 | 1.05 | 3.80 |
| 4.40 | 2.56 | 5.73 |
| 4.50 | 3.20 | 5.40 |
| 4.60 | 2.64 | 3.00 |
| 4.70 | 1.73 | 1.33 |
| 4.80 | 0.39 | −0.17 |
| 4.90 | −1.00 | −2.02 |
| 5.00 | −1.60 | −2.52 |
| 5.10 | −2.06 | −2.62 |
| 5.20 | −2.64 | −2.74 |
| 5.30 | −2.90 | −2.79 |
| 5.40 | −2.58 | −2.30 |
| 5.50 | −1.98 | −1.18 |
| 5.60 | −1.37 | −0.03 |
| 5.70 | −0.42 | 1.11 |
| 5.80 | 0.80 | 2.21 |
| 5.90 | 1.61 | 2.18 |
| 6.00 | 2.71 | 2.51 |
| 6.10 | 3.39 | 2.85 |
| 6.20 | 2.70 | 1.75 |
| 6.30 | 1.69 | 0.87 |
| 6.40 | 0.70 | 0.74 |
| 6.50 | 0.05 | 1.17 |
| 6.60 | −0.38 | 0.93 |
| 6.70 | −0.56 | 0.39 |
| 6.80 | −0.25 | 0.31 |
| 6.90 | 0.17 | 0.00 |
| 7.00 | −0.13 | −0.97 |
| 7.10 | −0.80 | −1.67 |
| 7.20 | −1.04 | −1.80 |
| 7.30 | −0.81 | −1.46 |
| 7.40 | −0.52 | −0.89 |
| 7.50 | −0.70 | −0.83 |
| 7.60 | −1.52 | −1.71 |
| 7.70 | −1.92 | −1.71 |
| 7.80 | −0.93 | 0.55 |
| 7.90 | 0.56 | 2.95 |
| 8.00 | 1.14 | 3.27 |

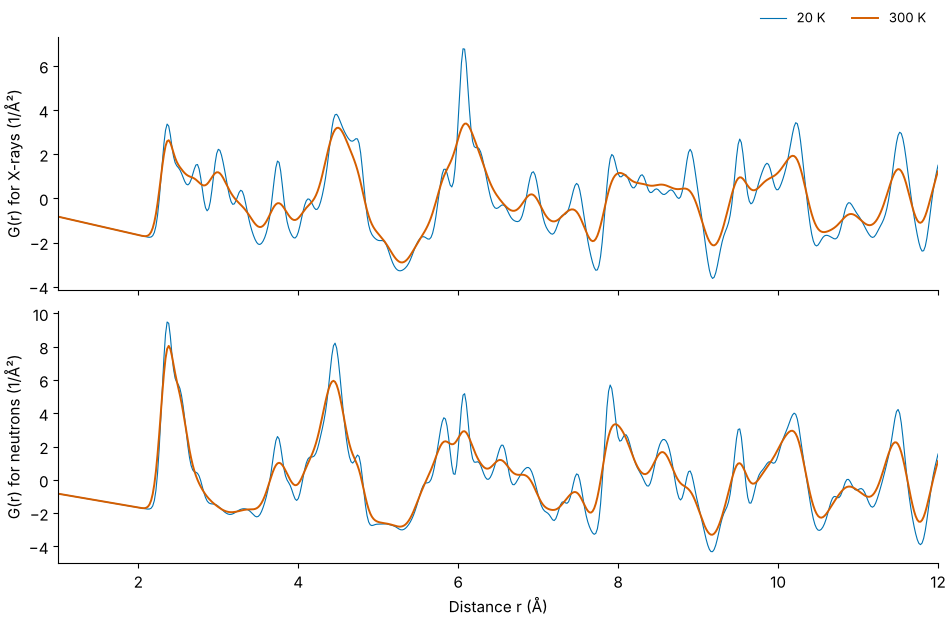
The reduced pair distribution function of S21 at 20 and 300 K, weighted for X-rays and for neutrons. The peaks' widths come from harmonic vibration alone, with no instrument's blur.

#### Kinetic energies and isotopes

An atom's kinetic energy K is half of its share of every mode's energy, and its mean force constant is its mass times its mean square angular frequency. K exceeds the classical 3kT/2 by an amount that, when hot, goes as the force constant over the mass, so among one element's sites the stiffest draws the heavy isotopes most. Modes too soft to count elsewhere are given their classical energy here. For a nominal isotope one unit heavier than the element's mean mass m, whether or not it has one, ln β = (K/kT − 3/2)/(m + 1), to first order in the mass. For the first site below at 300 K that is (44.878/25.852 − 1.5)/(28.09 + 1) = 8.11×10⁻³. Between two phases at equilibrium the difference of their 1000 ln β is the vibrational part of the fractionation, per thousand. In the heaviest elements the nucleus's size matters more.

| Element | Atoms | Nearest neighbour (Å) | K at 20 K (meV) | K at 300 K | K at 600 K | Force constant (N/m) | 1000 ln β at 300 K | At 600 K |
| --- | --- | --- | --- | --- | --- | --- | --- | --- |
| Si | 1 | 2.300 | 25.412 | 44.878 | 80.710 | 142 | 8.11 | 2.10 |
| Si | 1 | 2.313 | 25.686 | 44.930 | 80.735 | 143 | 8.18 | 2.11 |
| Si | 1 | 2.337 | 27.738 | 45.517 | 81.028 | 156 | 8.96 | 2.31 |
| Si | 1 | 2.310 | 27.736 | 45.534 | 81.038 | 157 | 8.99 | 2.32 |
| Si | 1 | 2.295 | 27.128 | 45.361 | 80.951 | 153 | 8.76 | 2.26 |
| Si | 1 | 2.293 | 27.163 | 45.379 | 80.960 | 153 | 8.78 | 2.26 |
| Si | 1 | 2.321 | 25.925 | 44.992 | 80.766 | 145 | 8.26 | 2.13 |
| Si | 1 | 2.325 | 25.899 | 44.987 | 80.765 | 145 | 8.26 | 2.13 |
| Si | 1 | 2.335 | 26.073 | 44.783 | 80.641 | 139 | 7.99 | 2.05 |
| Si | 1 | 2.330 | 27.885 | 45.604 | 81.074 | 158 | 9.08 | 2.34 |
| Si | 1 | 2.302 | 26.215 | 44.910 | 80.711 | 142 | 8.16 | 2.10 |
| Si | 1 | 2.289 | 21.473 | 43.174 | 79.809 | 101 | 5.85 | 1.50 |
| Si | 1 | 2.309 | 25.861 | 45.002 | 80.773 | 145 | 8.28 | 2.14 |
| Si | 1 | 2.313 | 25.747 | 44.955 | 80.748 | 144 | 8.22 | 2.12 |
| Si | 1 | 2.337 | 27.757 | 45.526 | 81.032 | 156 | 8.97 | 2.31 |
| Si | 1 | 2.338 | 27.763 | 45.528 | 81.034 | 156 | 8.98 | 2.31 |
| Si | 1 | 2.293 | 27.183 | 45.385 | 80.963 | 153 | 8.79 | 2.27 |
| Si | 1 | 2.293 | 27.177 | 45.383 | 80.962 | 153 | 8.78 | 2.26 |
| Si | 1 | 2.319 | 25.914 | 45.004 | 80.773 | 145 | 8.28 | 2.14 |
| Si | 1 | 2.325 | 25.763 | 44.953 | 80.747 | 144 | 8.21 | 2.12 |
| Si | 1 | 2.350 | 26.363 | 44.902 | 80.703 | 141 | 8.14 | 2.09 |
| Si | 1 | 2.338 | 27.689 | 45.507 | 81.023 | 156 | 8.95 | 2.31 |
| Si | 1 | 2.302 | 26.397 | 45.004 | 80.761 | 144 | 8.28 | 2.13 |
| Si | 1 | 2.311 | 23.802 | 43.982 | 80.227 | 120 | 6.92 | 1.78 |
| Ni | 1 | 2.326 | 18.472 | 42.041 | 79.219 | 156 | 2.11 | 0.54 |
| Ni | 1 | 2.325 | 18.452 | 42.041 | 79.219 | 156 | 2.11 | 0.54 |
| Ni | 1 | 2.300 | 19.766 | 42.725 | 79.583 | 190 | 2.56 | 0.66 |
| Ni | 1 | 2.352 | 19.742 | 42.712 | 79.574 | 189 | 2.55 | 0.65 |
| Ni | 1 | 2.293 | 15.891 | 41.285 | 78.831 | 119 | 1.62 | 0.41 |
| Ni | 1 | 2.295 | 15.860 | 41.267 | 78.821 | 118 | 1.61 | 0.41 |
| Ni | 1 | 2.339 | 18.495 | 42.059 | 79.228 | 157 | 2.13 | 0.54 |
| Ni | 1 | 2.325 | 18.280 | 41.977 | 79.187 | 153 | 2.07 | 0.53 |
| Ni | 1 | 2.313 | 19.869 | 42.759 | 79.601 | 192 | 2.58 | 0.66 |
| Ni | 1 | 2.351 | 19.762 | 42.714 | 79.575 | 190 | 2.55 | 0.65 |
| Ni | 1 | 2.335 | 18.376 | 42.036 | 79.215 | 155 | 2.11 | 0.54 |
| Ni | 1 | 2.302 | 15.544 | 41.286 | 78.833 | 120 | 1.63 | 0.41 |
| Ni | 1 | 2.326 | 18.457 | 42.038 | 79.218 | 156 | 2.11 | 0.54 |
| Ni | 1 | 2.326 | 18.455 | 42.041 | 79.219 | 156 | 2.11 | 0.54 |
| Ni | 1 | 2.309 | 20.003 | 42.800 | 79.622 | 194 | 2.61 | 0.67 |
| Ni | 1 | 2.339 | 19.903 | 42.759 | 79.599 | 192 | 2.58 | 0.66 |
| Ni | 1 | 2.293 | 15.869 | 41.282 | 78.830 | 119 | 1.62 | 0.41 |
| Ni | 1 | 2.293 | 15.814 | 41.269 | 78.823 | 119 | 1.61 | 0.41 |
| Ni | 1 | 2.337 | 18.435 | 42.035 | 79.216 | 155 | 2.11 | 0.54 |
| Ni | 1 | 2.289 | 17.517 | 41.843 | 79.120 | 147 | 1.99 | 0.51 |
| Ni | 1 | 2.313 | 19.977 | 42.791 | 79.617 | 194 | 2.60 | 0.67 |
| Ni | 1 | 2.351 | 19.722 | 42.704 | 79.570 | 189 | 2.54 | 0.65 |
| Ni | 1 | 2.311 | 15.458 | 41.143 | 78.757 | 112 | 1.53 | 0.39 |
| Ni | 1 | 2.302 | 15.343 | 41.207 | 78.792 | 116 | 1.57 | 0.40 |
| In | 1 | 2.649 | 10.807 | 39.932 | 78.138 | 106 | 0.39 | 0.10 |
| In | 1 | 2.656 | 10.813 | 39.932 | 78.138 | 106 | 0.39 | 0.10 |
| In | 1 | 2.974 | 7.357 | 39.327 | 77.831 | 50 | 0.18 | 0.05 |
| In | 1 | 3.027 | 6.801 | 39.241 | 77.789 | 42 | 0.15 | 0.04 |
| In | 1 | 2.664 | 8.662 | 39.508 | 77.923 | 67 | 0.24 | 0.06 |
| In | 1 | 2.781 | 8.048 | 39.421 | 77.879 | 59 | 0.21 | 0.05 |
| In | 1 | 2.681 | 9.447 | 39.657 | 77.998 | 81 | 0.29 | 0.07 |
| In | 1 | 2.513 | 10.558 | 39.925 | 78.135 | 106 | 0.38 | 0.10 |
| In | 1 | 2.649 | 10.813 | 39.934 | 78.139 | 106 | 0.39 | 0.10 |
| In | 1 | 2.650 | 10.811 | 39.933 | 78.138 | 106 | 0.39 | 0.10 |
| In | 1 | 3.047 | 6.871 | 39.240 | 77.788 | 42 | 0.15 | 0.04 |
| In | 1 | 3.029 | 7.022 | 39.274 | 77.805 | 45 | 0.17 | 0.04 |
| In | 1 | 2.667 | 8.337 | 39.513 | 77.926 | 67 | 0.25 | 0.06 |
| In | 1 | 2.758 | 8.015 | 39.426 | 77.881 | 59 | 0.22 | 0.05 |
| In | 1 | 2.717 | 9.146 | 39.588 | 77.963 | 74 | 0.27 | 0.07 |
| In | 1 | 2.713 | 7.803 | 39.428 | 77.883 | 60 | 0.22 | 0.05 |

### Limits

As a test, six supercells were drawn from the harmonic phonons' own distribution of displacements, with zero-point motion. This is the rms force that the harmonic constants miss in them, as a share of the whole, at the first of 100, 300 and 600 K where it passes 40%. The test's supercell is smaller than the phonons', and has harmonic constants of its own. A large share need not shift an element's mean frequency much.

| T (K) | All atoms of S21 | Si | Ni | In |
| --- | --- | --- | --- | --- |
| 600 | 40% | 37% | 37% | 53% |

The motion is harmonic, so the peaks are symmetric. These values have no error bar of their own. With the force constants interpolated between the supercell's own wave vectors, S21 has imaginary modes down to 0.56i THz, which are left out of any sum that meets them. At q = (1/2, 1/2, 0) in the conventional cell's reciprocal axes, interpolation gives 0.56i THz, and a supercell that holds that wave vector gives 0.58i THz. So the structure may distort when cold, and values that hang on the lowest modes are unsure. The potential has no spins, so magnetic order, its heat capacity and its coupling to the lattice are left out. In S21 40% of the rms force at 600 K isn't harmonic, so its values at that temperature and above are rough. No separate long-range electric term is added to the phonons, so the splitting of longitudinal from transverse optical modes is missing at Γ and rough near it. The In–In shell has no clear end, as the next distance after 3.818 Å is 4.034 Å. Neutrons are strongly absorbed by natural In, and that absorption is left out.

## Molecular dynamics of In2Ni3Si3, polymorph S21

Classical molecular dynamics in a learned interatomic potential, by velocity Verlet with stochastic rescaling of the velocities and of the cell, which sample the constant-temperature, constant-pressure ensemble. It asks whether the structure survives heat, where it melts, and how its atoms move. The nuclei are classical, which overstates the heat capacity and the expansion of light or stiffly bound atoms near room temperature, and understates their motion. The potential has no explicit electrons or spins. The runs last tens of picoseconds in small boxes, so surviving them shows that nothing happens quickly, and says nothing of slow decomposition.

### The box

Relaxed again in the learned potential, the cell has 64 atoms, with a = 3.753, b = 4.764 and c = 54.150 Å, α = 89.0°, β = 88.2° and γ = 89.9°. Its volume is 15.120 Å³ per atom, 0.2% more than in r²SCAN+rVV10. This is the smallest cell with its shortest edges, and all directions below refer to it.

| Atom | Element | x | y | z |
| --- | --- | --- | --- | --- |
| 1 | Si | 0.3806 | 0.5470 | 0.3435 |
| 2 | Si | 0.9551 | 0.1592 | 0.1752 |
| 3 | Si | 0.4440 | 0.6814 | 0.2001 |
| 4 | Si | 0.8918 | 0.0251 | 0.3184 |
| 5 | Si | 0.4015 | 0.3133 | 0.2974 |
| 6 | Si | 0.9343 | 0.3929 | 0.2211 |
| 7 | Si | 0.9671 | 0.6807 | 0.1485 |
| 8 | Si | 0.3678 | 0.0219 | 0.3715 |
| 9 | Si | 0.8568 | 0.5350 | 0.3945 |
| 10 | Si | 0.4780 | 0.1622 | 0.1239 |
| 11 | Si | 0.9879 | 0.4475 | 0.1022 |
| 12 | Si | 0.5551 | 0.1663 | 0.9206 |
| 13 | Si | 0.0982 | 0.7837 | 0.8251 |
| 14 | Si | 0.6732 | 0.3963 | 0.6569 |
| 15 | Si | 0.1619 | 0.9180 | 0.6818 |
| 16 | Si | 0.6094 | 0.2614 | 0.8001 |
| 17 | Si | 0.1191 | 0.5495 | 0.7791 |
| 18 | Si | 0.6523 | 0.6296 | 0.7029 |
| 19 | Si | 0.6852 | 0.9177 | 0.6303 |
| 20 | Si | 0.0864 | 0.2664 | 0.8512 |
| 21 | Si | 0.5753 | 0.7774 | 0.8762 |
| 22 | Si | 0.1969 | 0.3973 | 0.6056 |
| 23 | Si | 0.7058 | 0.6847 | 0.5844 |
| 24 | Si | 0.0645 | 0.4836 | 0.8998 |
| 25 | Ni | 0.8936 | 0.5185 | 0.3149 |
| 26 | Ni | 0.4422 | 0.1868 | 0.2037 |
| 27 | Ni | 0.8747 | 0.7859 | 0.3559 |
| 28 | Ni | 0.8751 | 0.2851 | 0.3564 |
| 29 | Ni | 0.9351 | 0.8743 | 0.2200 |
| 30 | Ni | 0.4008 | 0.8314 | 0.2984 |
| 31 | Ni | 0.4797 | 0.6523 | 0.1206 |
| 32 | Ni | 0.8558 | 0.0437 | 0.3968 |
| 33 | Ni | 0.4611 | 0.9205 | 0.1620 |
| 34 | Ni | 0.4609 | 0.4206 | 0.1622 |
| 35 | Ni | 0.3495 | 0.7484 | 0.4117 |
| 36 | Ni | 0.9863 | 0.9651 | 0.1055 |
| 37 | Ni | 0.6112 | 0.7559 | 0.7965 |
| 38 | Ni | 0.1601 | 0.4234 | 0.6854 |
| 39 | Ni | 0.5923 | 0.0216 | 0.8381 |
| 40 | Ni | 0.5923 | 0.5220 | 0.8381 |
| 41 | Ni | 0.6530 | 0.1110 | 0.7017 |
| 42 | Ni | 0.1183 | 0.0682 | 0.7802 |
| 43 | Ni | 0.1982 | 0.8900 | 0.6025 |
| 44 | Ni | 0.5737 | 0.2832 | 0.8794 |
| 45 | Ni | 0.1793 | 0.1574 | 0.6438 |
| 46 | Ni | 0.1789 | 0.6574 | 0.6439 |
| 47 | Ni | 0.0656 | 0.9684 | 0.8976 |
| 48 | Ni | 0.7057 | 0.2017 | 0.5867 |
| 49 | In | 0.4208 | 0.0815 | 0.2519 |
| 50 | In | 0.9150 | 0.6233 | 0.2666 |
| 51 | In | 0.5190 | 0.5735 | 0.0204 |
| 52 | In | 0.6665 | 0.2943 | 0.4828 |
| 53 | In | 0.8397 | 0.7739 | 0.4469 |
| 54 | In | 0.0071 | 0.2300 | 0.0549 |
| 55 | In | 0.5011 | 0.7750 | 0.0721 |
| 56 | In | 0.3437 | 0.2530 | 0.4284 |
| 57 | In | 0.1386 | 0.3184 | 0.7336 |
| 58 | In | 0.6327 | 0.8607 | 0.7483 |
| 59 | In | 0.1879 | 0.8079 | 0.4997 |
| 60 | In | 0.0258 | 0.0192 | 0.9998 |
| 61 | In | 0.0456 | 0.7911 | 0.9446 |
| 62 | In | 0.7182 | 0.4680 | 0.5375 |
| 63 | In | 0.2193 | 0.0019 | 0.5530 |
| 64 | In | 0.5371 | 0.3739 | 0.9670 |

It was repeated 3×2×1 times, which gives 384 atoms and a box 9.5 Å wide at its narrowest. The time step was 3 fs, set by the lightest atom.

### Heating until it flows

Three independent runs began at 100 K and were heated at 20 K/ps at zero pressure, with the cell free to change size and shape. The first run's table has every element. Each row is a mean over 2 ps. An element's order is the projection of its 20 strongest Bragg amplitudes on those of the crystal at rest, Re Σ F(hkl) F₀(hkl)* / Σ |F₀(hkl)|². Vibration lowers it gently, and melting takes it to 0. Its move is the mean squared shift, in Å², of its atoms' mean positions since two rows before. The order counts as lost from where its mean over the atoms stays under 0.25, which sliding layers or turning groups can bring about too. The box flows from where every element's move stays over 1.5 Å².

| T (K) | Enthalpy (meV/atom) | V (Å³/atom) | Si order | Ni order | In order | Mean order | Si move | Ni move | In move |
| --- | --- | --- | --- | --- | --- | --- | --- | --- | --- |
| 120 | 0.0 | 15.218 | 0.98 | 0.97 | 0.93 | 0.96 | 0.00 | 0.00 | 0.00 |
| 160 | 10.3 | 15.232 | 0.89 | 0.94 | 0.91 | 0.91 | 0.09 | 0.10 | 0.11 |
| 199 | 22.4 | 15.259 | 0.94 | 0.94 | 0.88 | 0.93 | 0.00 | 0.00 | 0.02 |
| 239 | 33.1 | 15.299 | 0.88 | 0.88 | 0.86 | 0.87 | 0.25 | 0.27 | 0.25 |
| 279 | 42.0 | 15.351 | 0.95 | 0.96 | 0.90 | 0.94 | 0.04 | 0.04 | 0.04 |
| 319 | 52.9 | 15.380 | 0.95 | 0.95 | 0.89 | 0.93 | 0.08 | 0.09 | 0.16 |
| 358 | 60.8 | 15.391 | 0.87 | 0.85 | 0.83 | 0.86 | 0.08 | 0.08 | 0.07 |
| 398 | 75.1 | 15.436 | 0.78 | 0.78 | 0.74 | 0.77 | 0.16 | 0.17 | 0.24 |
| 438 | 87.4 | 15.530 | 0.92 | 0.91 | 0.80 | 0.88 | 0.02 | 0.02 | 0.06 |
| 478 | 94.6 | 15.464 | 0.83 | 0.81 | 0.77 | 0.81 | 0.02 | 0.02 | 0.06 |
| 518 | 104.1 | 15.557 | 0.79 | 0.79 | 0.74 | 0.78 | 0.06 | 0.07 | 0.19 |
| 557 | 117.9 | 15.539 | 0.91 | 0.91 | 0.82 | 0.89 | 0.11 | 0.12 | 0.12 |
| 597 | 130.0 | 15.596 | 0.88 | 0.87 | 0.78 | 0.85 | 0.05 | 0.05 | 0.07 |
| 637 | 142.3 | 15.682 | 0.76 | 0.77 | 0.70 | 0.75 | 0.17 | 0.18 | 0.15 |
| 677 | 153.9 | 15.657 | 0.63 | 0.65 | 0.63 | 0.64 | 0.22 | 0.24 | 0.29 |
| 716 | 167.2 | 15.765 | 0.51 | 0.53 | 0.48 | 0.51 | 0.08 | 0.08 | 0.27 |
| 756 | 176.1 | 15.857 | 0.17 | 0.13 | 0.23 | 0.17 | 0.73 | 0.74 | 1.69 |
| 796 | 180.9 | 15.830 | 0.06 | 0.03 | 0.16 | 0.07 | 0.74 | 0.78 | 2.82 |
| 836 | 197.5 | 15.907 | 0.08 | 0.03 | 0.17 | 0.08 | 0.15 | 0.14 | 1.23 |
| 876 | 215.6 | 15.989 | 0.22 | 0.27 | 0.27 | 0.25 | 0.42 | 0.49 | 1.75 |
| 915 | 220.3 | 15.912 | 0.35 | 0.43 | 0.39 | 0.39 | 1.19 | 1.27 | 3.72 |
| 955 | 229.0 | 16.006 | 0.36 | 0.41 | 0.39 | 0.39 | 0.31 | 0.34 | 2.71 |
| 995 | 245.4 | 16.087 | 0.43 | 0.47 | 0.37 | 0.43 | 0.08 | 0.13 | 2.96 |
| 1035 | 264.1 | 16.144 | 0.30 | 0.35 | 0.30 | 0.32 | 0.33 | 0.30 | 4.23 |
| 1074 | 267.2 | 16.212 | 0.35 | 0.40 | 0.34 | 0.37 | 0.13 | 0.05 | 6.18 |
| 1114 | 282.5 | 16.177 | 0.22 | 0.18 | 0.25 | 0.21 | 1.14 | 1.01 | 3.40 |
| 1154 | 289.6 | 16.346 | 0.16 | 0.05 | 0.14 | 0.11 | 1.20 | 1.17 | 4.45 |
| 1194 | 314.5 | 16.472 | -0.02 | 0.11 | 0.10 | 0.06 | 1.67 | 1.72 | 7.29 |
| 1234 | 335.8 | 16.451 | -0.08 | 0.03 | 0.03 | -0.01 | 1.73 | 1.55 | 10.10 |
| 1273 | 336.5 | 16.473 | -0.05 | -0.14 | 0.07 | -0.05 | 1.17 | 0.77 | 8.61 |
| 1313 | 351.5 | 16.524 | 0.16 | 0.02 | 0.17 | 0.11 | 0.64 | 0.23 | 10.67 |
| 1353 | 369.9 | 16.690 | 0.10 | 0.00 | 0.11 | 0.07 | 0.77 | 0.65 | 8.24 |
| 1393 | 389.5 | 16.687 | 0.01 | -0.02 | 0.11 | 0.02 | 0.46 | 0.35 | 8.95 |
| 1433 | 419.2 | 16.894 | -0.05 | 0.00 | 0.05 | -0.01 | 1.23 | 0.82 | 10.89 |
| 1472 | 448.0 | 16.891 | 0.00 | 0.06 | 0.08 | 0.04 | 1.60 | 1.31 | 10.08 |
| 1512 | 452.0 | 16.910 | -0.03 | 0.08 | 0.09 | 0.04 | 2.66 | 2.27 | 13.77 |
| 1552 | 502.7 | 17.131 | 0.04 | 0.02 | 0.05 | 0.04 | 4.27 | 3.94 | 12.59 |
| 1592 | 518.6 | 17.083 | 0.19 | 0.15 | 0.13 | 0.16 | 9.09 | 8.22 | 12.07 |
| 1631 | 570.5 | 17.338 | 0.05 | 0.05 | 0.09 | 0.06 | 10.28 | 9.97 | 14.54 |
| 1671 | 593.8 | 17.311 | 0.03 | 0.02 | 0.07 | 0.03 | 9.39 | 8.71 | 18.93 |

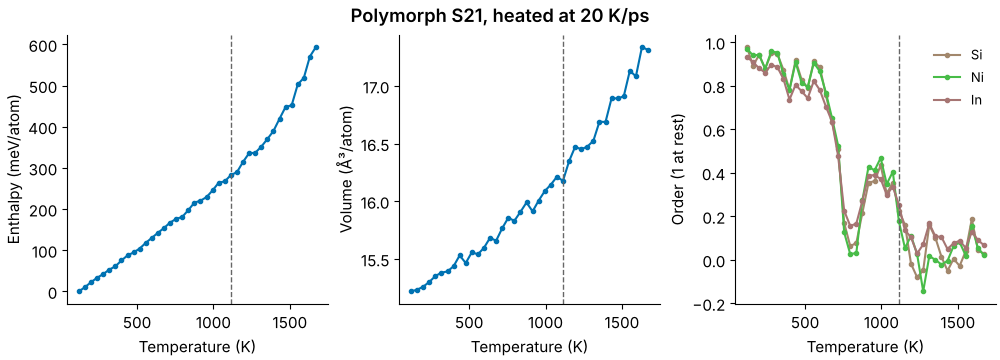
The enthalpy (from the first point), volume and each element's order as polymorph S21 is heated at 20 K/ps in the learned potential. The dashed line, at 1114 K, is where the order's mean over the atoms falls under 0.25 for good.

Heated at 20 K/ps, the crystal lost its order at about 1114 K, and all its atoms flowed from about 1512 K.

Another run, with the order's mean over the atoms, and the least move among the elements:

| T (K) | Enthalpy (meV/atom) | V (Å³/atom) | Mean order | Move |
| --- | --- | --- | --- | --- |
| 120 | 0.0 | 15.212 | 0.98 | 0.00 |
| 160 | 11.2 | 15.243 | 0.97 | 0.00 |
| 199 | 22.1 | 15.258 | 0.96 | 0.01 |
| 239 | 32.7 | 15.305 | 0.95 | 0.00 |
| 279 | 44.4 | 15.324 | 0.84 | 0.13 |
| 319 | 51.6 | 15.382 | 0.90 | 0.01 |
| 358 | 61.3 | 15.392 | 0.80 | 0.00 |
| 398 | 75.5 | 15.416 | 0.67 | 0.13 |
| 438 | 86.4 | 15.527 | 0.66 | 0.04 |
| 478 | 96.1 | 15.539 | 0.58 | 0.04 |
| 518 | 107.2 | 15.559 | 0.48 | 0.04 |
| 557 | 112.1 | 15.587 | 0.38 | 0.07 |
| 597 | 126.8 | 15.630 | 0.50 | 0.05 |
| 637 | 142.3 | 15.681 | 0.55 | 0.18 |
| 677 | 147.9 | 15.666 | 0.39 | 0.04 |
| 716 | 164.0 | 15.731 | 0.22 | 0.60 |
| 756 | 176.4 | 15.779 | 0.44 | 0.04 |
| 796 | 193.1 | 15.822 | 0.58 | 0.68 |
| 836 | 192.3 | 15.862 | 0.40 | 0.05 |
| 876 | 214.4 | 15.982 | 0.40 | 0.07 |
| 915 | 233.9 | 16.059 | 0.69 | 0.33 |
| 955 | 236.2 | 16.017 | 0.66 | 0.36 |
| 995 | 247.2 | 16.143 | 0.51 | 0.13 |
| 1035 | 252.9 | 16.102 | 0.35 | 0.23 |
| 1074 | 279.1 | 16.238 | 0.10 | 0.67 |
| 1114 | 291.7 | 16.387 | 0.06 | 1.45 |
| 1154 | 298.5 | 16.364 | 0.10 | 0.87 |
| 1194 | 311.4 | 16.390 | 0.09 | 0.53 |
| 1234 | 320.9 | 16.459 | 0.11 | 4.10 |
| 1273 | 325.4 | 16.378 | -0.02 | 5.28 |
| 1313 | 359.7 | 16.646 | -0.05 | 2.56 |
| 1353 | 375.4 | 16.629 | 0.04 | 0.64 |
| 1393 | 394.1 | 16.640 | 0.02 | 1.33 |
| 1433 | 394.4 | 16.731 | 0.07 | 1.59 |
| 1472 | 427.3 | 16.822 | 0.13 | 3.24 |
| 1512 | 442.1 | 16.943 | 0.02 | 3.20 |
| 1552 | 461.4 | 17.030 | 0.07 | 3.09 |
| 1592 | 506.0 | 17.031 | 0.02 | 5.16 |

Another run, with the order's mean over the atoms, and the least move among the elements:

| T (K) | Enthalpy (meV/atom) | V (Å³/atom) | Mean order | Move |
| --- | --- | --- | --- | --- |
| 120 | 0.0 | 15.217 | 0.94 | 0.00 |
| 160 | 10.8 | 15.220 | 0.90 | 0.01 |
| 199 | 22.4 | 15.270 | 0.92 | 0.09 |
| 239 | 31.0 | 15.265 | 0.90 | 0.12 |
| 279 | 43.8 | 15.342 | 0.91 | 0.10 |
| 319 | 52.6 | 15.373 | 0.93 | 0.03 |
| 358 | 63.1 | 15.351 | 0.93 | 0.01 |
| 398 | 75.3 | 15.465 | 0.90 | 0.02 |
| 438 | 85.8 | 15.490 | 0.89 | 0.04 |
| 478 | 97.4 | 15.466 | 0.70 | 0.10 |
| 518 | 106.4 | 15.504 | 0.66 | 0.10 |
| 557 | 118.1 | 15.549 | 0.71 | 0.01 |
| 597 | 134.9 | 15.628 | 0.67 | 0.00 |
| 637 | 137.4 | 15.652 | 0.57 | 0.03 |
| 677 | 153.0 | 15.771 | 0.51 | 0.03 |
| 716 | 166.4 | 15.831 | 0.44 | 0.09 |
| 756 | 182.2 | 15.948 | 0.47 | 0.01 |
| 796 | 189.9 | 15.914 | 0.55 | 0.30 |
| 836 | 198.7 | 15.965 | 0.44 | 0.67 |
| 876 | 212.1 | 15.949 | 0.31 | 0.26 |
| 915 | 228.0 | 16.027 | 0.44 | 0.49 |
| 955 | 236.9 | 16.114 | 0.45 | 1.02 |
| 995 | 247.1 | 16.096 | 0.46 | 0.06 |
| 1035 | 258.6 | 16.134 | 0.45 | 0.53 |
| 1074 | 280.3 | 16.294 | 0.20 | 0.51 |
| 1114 | 293.7 | 16.302 | 0.26 | 0.21 |
| 1154 | 298.2 | 16.352 | 0.25 | 0.37 |
| 1194 | 319.1 | 16.538 | 0.16 | 0.11 |
| 1234 | 345.7 | 16.561 | 0.01 | 0.48 |
| 1273 | 350.2 | 16.573 | -0.03 | 1.49 |
| 1313 | 362.0 | 16.559 | 0.04 | 1.83 |
| 1353 | 376.6 | 16.780 | 0.04 | 1.83 |
| 1393 | 402.7 | 16.783 | 0.01 | 4.15 |
| 1433 | 414.6 | 16.942 | 0.03 | 3.47 |
| 1472 | 429.6 | 16.789 | 0.05 | 0.86 |
| 1512 | 464.7 | 16.945 | 0.03 | 0.86 |
| 1552 | 497.0 | 17.097 | 0.03 | 1.87 |
| 1592 | 553.5 | 17.388 | 0.05 | 3.22 |
| 1631 | 585.4 | 17.545 | 0.03 | 6.41 |
| 1671 | 632.7 | 17.600 | 0.05 | 10.81 |
| 1711 | 627.1 | 17.551 | 0.03 | 13.04 |

Read in the same way, the runs give:

| Run | Order lost (K) | Flows (K) |
| --- | --- | --- |
| 1 | 1114 | 1512 |
| 2 | 1074 | 1433 |
| 3 | 1154 | 1552 |

Over 3 independent heating runs the order was lost at 1114 ± 23 K. That error is the runs' scatter, and leaves out the potential's own. It is the standard error of the mean, or half the step between rows if that is larger.

It lost its order well before it flowed. So there is no melting point, and the heating gives only an upper bound on where this structure survives.

### Runs at fixed temperatures

Independent runs began from the crystal at rest. Each settled for 10 ps and was measured for 20 ps at zero pressure, and then ran for 20 ps in its mean cell with a weak thermostat, so that the vibrations are undisturbed. The temperatures were chosen from the runs above. The enthalpy is measured from the crystal at rest, and errors are from five blocks.

| T set (K) | T found (K) | Enthalpy (meV/atom) | V (Å³/atom) | a (Å) | b (Å) | c (Å) | α (°) | β (°) | γ (°) |
| --- | --- | --- | --- | --- | --- | --- | --- | --- | --- |
| 300 | 301 | 79.6 ± 0.4 | 15.372 ± 0.007 | 3.770 ± 0.002 | 4.777 ± 0.001 | 54.642 ± 0.042 | 89.48 ± 0.08 | 89.26 ± 0.11 | 90.08 ± 0.06 |
| 450 | 444 | 119.0 ± 1.4 | 15.524 ± 0.015 | 3.774 ± 0.003 | 4.788 ± 0.002 | 55.085 ± 0.062 | 90.45 ± 0.25 | 86.74 ± 0.41 | 89.91 ± 0.03 |
| 600 | 596 | 162.3 ± 1.1 | 15.704 ± 0.007 | 3.776 ± 0.001 | 4.791 ± 0.002 | 55.715 ± 0.026 | 88.48 ± 0.20 | 86.24 ± 0.31 | 89.95 ± 0.06 |
| 750 | 758 | 210.5 ± 1.2 | 15.898 ± 0.012 | 3.787 ± 0.003 | 4.804 ± 0.003 | 55.952 ± 0.079 | 89.02 ± 0.32 | 90.52 ± 0.33 | 90.08 ± 0.07 |
| 900 | 909 | 256.7 ± 1.5 | 16.074 ± 0.021 | 3.808 ± 0.004 | 4.809 ± 0.003 | 56.274 ± 0.126 | 87.05 ± 0.61 | 90.42 ± 0.31 | 90.09 ± 0.12 |

A run that is still changing shows a drift. These are successive tenths of each measured stretch, as the enthalpy in meV per atom and V in Å³ per atom.

| Tenth | 300 K | 450 K | 600 K | 750 K | 900 K |
| --- | --- | --- | --- | --- | --- |
| 1 | 81.0, 15.376 | 121.7, 15.536 | 167.3, 15.733 | 214.0, 15.940 | 266.0, 16.210 |
| 2 | 80.4, 15.408 | 122.3, 15.570 | 164.3, 15.711 | 213.5, 15.946 | 254.2, 15.953 |
| 3 | 80.4, 15.372 | 118.3, 15.522 | 162.0, 15.707 | 212.4, 15.853 | 255.3, 16.005 |
| 4 | 79.7, 15.335 | 121.1, 15.558 | 157.0, 15.666 | 213.7, 15.924 | 259.9, 16.060 |
| 5 | 79.1, 15.350 | 123.0, 15.540 | 160.4, 15.698 | 214.5, 15.904 | 262.8, 16.191 |
| 6 | 79.1, 15.377 | 121.0, 15.547 | 166.1, 15.744 | 201.9, 15.903 | 255.6, 16.109 |
| 7 | 80.6, 15.373 | 116.8, 15.498 | 163.1, 15.737 | 211.3, 15.833 | 258.2, 16.061 |
| 8 | 79.0, 15.372 | 114.0, 15.451 | 158.9, 15.660 | 207.8, 15.919 | 252.4, 16.075 |
| 9 | 77.9, 15.397 | 115.6, 15.478 | 162.9, 15.669 | 207.1, 15.854 | 252.3, 16.028 |
| 10 | 79.2, 15.359 | 116.6, 15.535 | 161.4, 15.718 | 208.5, 15.907 | 250.8, 16.046 |

Straight lines were put through the runs at 300 and 450 K. They take the two coldest runs, and further ones for as long as the framework stands, no element diffuses and the relaxed frame stays within 3 meV per atom of the coldest's (below). A line's slope is Σ (T − T̄) y / Σ (T − T̄)², where T is the temperature found and Σ (T − T̄)² = 10224 K². With y = ln V, the volume's expansion is 0.702/10224 = 69 ± 7 × 10⁻⁶/K. The same for a, b and c gives 8 ± 6, 16 ± 3 and 57 ± 10 × 10⁻⁶/K. With y the enthalpy in meV, the heat capacity is 2816/10224 = 0.2755 meV/K per atom, or 3.20 ± 0.12 k. The errors are from the blocks' errors, or from the points' scatter about the line where that is larger. These are means over that range with classical nuclei, and a classical harmonic crystal has exactly 3 k.

### Whether it survives

The last frame of each run was relaxed at 0 K, cell and all. A crystal that only vibrated returns to its starting energy, one that gathered defects ends above it, and an end below it is a lower structure or distortion that this box can hold. The framework counts as standing if the order's mean over the atoms is over 0.2 and some element's is over 0.3.

| T (K) | Si order | Ni order | In order | Mean order | Relaxed energy (meV/atom) | Relaxed V (Å³/atom) | Atoms off their sites |
| --- | --- | --- | --- | --- | --- | --- | --- |
| 300 | 0.79 | 0.81 | 0.80 | 0.80 | 0.0 | 15.119 | 3 In |
| 450 | 0.72 | 0.80 | 0.75 | 0.76 | 0.4 | 15.118 | 1 Ni |
| 600 | 0.03 | 0.18 | 0.14 | 0.12 | 0.6 | 15.128 | 144 Si, 144 Ni, 96 In |
| 750 | 0.28 | 0.19 | 0.26 | 0.24 | 1.7 | 15.122 | 45 Si, 47 Ni, 42 In |
| 900 | 0.01 | -0.03 | 0.04 | 0.00 | 2.8 | 15.148 | 144 Si, 144 Ni, 87 In |

The framework stood for 50 ps at 300 and 450 K. It lost most or all of its order at 600, 750 and 900 K, whether by melting, by groups that turn or slide, or by a change of structure. That from 900 K ended 2.8 meV per atom above the starting structure, with 375 atoms more than 0.7 Å from any starting site of their element, and 600 and 750 K gave a higher state too. That from 450 K ended level with the starting structure, with 1 atom more than 0.7 Å from any starting site of its element, and 300 K gave such a state too. No element's own diffusion was resolved while the framework stood.

Lost order needn't be melting: an element whose atoms stay, or that keeps a reflection well above chance (2/√atoms), is still ordered, as when groups turn or layers or chains slide. Its size is the Bragg amplitude per atom, at most 1, over three frames from the last fifth of the run, and only reflections over chance or 0.5 at rest are searched.

| T (K) | element | atoms | beyond 2 Å | beyond 6 Å | its strongest reflection | at rest | at the end | chance can give |
| --- | --- | --- | --- | --- | --- | --- | --- | --- |
| 600 | Si | 144 | 0 | 0 | 2 -1 -15 | 0.83 | 0.68 | 0.17 |
| 600 | Ni | 144 | 0 | 0 | 2 0 2 | 0.23 | 0.82 | 0.17 |
| 600 | In | 96 | 23 | 0 | 1 0 24 | 0.24 | 0.58 | 0.20 |
| 750 | Si | 144 | 66 | 0 | 2 0 0 | 0.24 | 0.89 | 0.17 |
| 750 | Ni | 144 | 72 | 0 | 2 0 0 | 0.17 | 0.87 | 0.17 |
| 750 | In | 96 | 57 | 7 | 2 0 0 | 0.22 | 0.59 | 0.20 |
| 900 | Si | 144 | 67 | 1 | 2 0 0 | 0.24 | 0.79 | 0.17 |
| 900 | Ni | 144 | 72 | 0 | 2 0 0 | 0.17 | 0.76 | 0.17 |
| 900 | In | 96 | 75 | 26 | 0 0 4 | 0.58 | 0.55 | 0.20 |

### Thermal motion

The atoms' paths were followed over the last 40 ps of each run.

The mean squared displacement of Si, in Å²:

| Time (ps) | 300 K | 450 K | 600 K | 750 K | 900 K |
| --- | --- | --- | --- | --- | --- |
| 0.05 | 0.037 | 0.056 | 0.078 | 0.098 | 0.123 |
| 0.10 | 0.040 | 0.062 | 0.097 | 0.120 | 0.166 |
| 0.15 | 0.047 | 0.070 | 0.116 | 0.138 | 0.200 |
| 0.26 | 0.050 | 0.073 | 0.138 | 0.155 | 0.246 |
| 0.46 | 0.062 | 0.084 | 0.190 | 0.190 | 0.335 |
| 0.77 | 0.081 | 0.106 | 0.269 | 0.246 | 0.450 |
| 1.33 | 0.098 | 0.123 | 0.340 | 0.279 | 0.618 |
| 2.29 | 0.139 | 0.181 | 0.417 | 0.345 | 0.925 |
| 3.98 | 0.122 | 0.220 | 0.531 | 0.419 | 1.501 |
| 6.02 | 0.108 | 0.218 | 0.531 | 0.512 | 1.929 |
| 8.01 | 0.106 | 0.204 | 0.586 | 0.696 | 2.253 |
| 10.00 | 0.120 | 0.199 | 0.691 | 0.909 | 3.028 |
| 11.98 | 0.123 | 0.241 | 0.821 | 1.003 | 3.507 |
| 13.97 | 0.102 | 0.291 | 0.727 | 1.063 | 4.261 |
| 16.01 | 0.115 | 0.270 | 0.795 | 1.290 | 4.188 |

The mean squared displacement of Ni, in Å²:

| Time (ps) | 300 K | 450 K | 600 K | 750 K | 900 K |
| --- | --- | --- | --- | --- | --- |
| 0.05 | 0.025 | 0.037 | 0.053 | 0.066 | 0.084 |
| 0.10 | 0.050 | 0.075 | 0.112 | 0.140 | 0.186 |
| 0.15 | 0.056 | 0.084 | 0.133 | 0.165 | 0.232 |
| 0.26 | 0.050 | 0.074 | 0.138 | 0.161 | 0.257 |
| 0.46 | 0.063 | 0.086 | 0.193 | 0.197 | 0.347 |
| 0.77 | 0.081 | 0.107 | 0.272 | 0.253 | 0.464 |
| 1.33 | 0.100 | 0.124 | 0.345 | 0.290 | 0.635 |
| 2.29 | 0.143 | 0.183 | 0.416 | 0.361 | 0.952 |
| 3.98 | 0.125 | 0.222 | 0.523 | 0.445 | 1.541 |
| 6.02 | 0.112 | 0.215 | 0.519 | 0.548 | 1.970 |
| 8.01 | 0.107 | 0.209 | 0.565 | 0.751 | 2.305 |
| 10.00 | 0.125 | 0.204 | 0.661 | 0.974 | 3.105 |
| 11.98 | 0.126 | 0.243 | 0.790 | 1.077 | 3.644 |
| 13.97 | 0.105 | 0.290 | 0.699 | 1.149 | 4.415 |
| 16.01 | 0.120 | 0.272 | 0.770 | 1.390 | 4.357 |

The mean squared displacement of In, in Å²:

| Time (ps) | 300 K | 450 K | 600 K | 750 K | 900 K |
| --- | --- | --- | --- | --- | --- |
| 0.05 | 0.017 | 0.024 | 0.036 | 0.044 | 0.058 |
| 0.10 | 0.053 | 0.077 | 0.115 | 0.141 | 0.185 |
| 0.15 | 0.089 | 0.131 | 0.199 | 0.244 | 0.321 |
| 0.26 | 0.131 | 0.197 | 0.316 | 0.397 | 0.536 |
| 0.46 | 0.175 | 0.263 | 0.457 | 0.594 | 0.852 |
| 0.77 | 0.213 | 0.327 | 0.613 | 0.804 | 1.217 |
| 1.33 | 0.248 | 0.388 | 0.815 | 1.079 | 1.809 |
| 2.29 | 0.274 | 0.470 | 1.081 | 1.431 | 2.810 |
| 3.98 | 0.270 | 0.513 | 1.438 | 1.985 | 4.642 |
| 6.02 | 0.252 | 0.553 | 1.603 | 2.716 | 6.669 |
| 8.01 | 0.246 | 0.555 | 1.895 | 3.352 | 8.661 |
| 10.00 | 0.242 | 0.549 | 2.277 | 4.071 | 10.867 |
| 11.98 | 0.268 | 0.594 | 2.741 | 4.406 | 12.812 |
| 13.97 | 0.238 | 0.663 | 3.060 | 4.615 | 14.807 |
| 16.01 | 0.260 | 0.628 | 3.097 | 5.017 | 16.172 |

U is the variance of an atom's position along one direction, for the atoms that kept to one site, with their mean position over each picosecond within 1 Å of it, and B = 8π²U is the thermal factor that diffraction would measure. Their errors are from the scatter among copies of one site, and from how far the run was off its temperature, and are doubled, since the copies don't move independently. The counts and the furthest move compare an atom's mean position in the last picosecond with that in the first, so they leave out vibration and fast turning. D is a sixth of the slope of the mean squared displacement, between a tenth and four tenths of the run. It is resolved if it's over three times its error, from resampling the atoms, and ten atoms went beyond 2 Å, or if it's over twice its error and five went beyond 6 Å. The element then diffuses if two went beyond 6 Å, and otherwise D is an upper limit. Short of that, it changes place if any atom went beyond 2 Å, and strays if over a quarter of its atoms didn't keep to one site. Otherwise it vibrates, off its site if half its atoms ended over 0.5 Å from any. The box counts as shifted if a fifth of every element went beyond 2 Å, or lay off its sites once relaxed (half, if that changed the energy by over 1.5 meV per atom). U and B are then upper limits, and only an element that went half as far again as any other gets a D. A run that lost its order gets no D, which would not be this crystal's.

| T (K) | Element | Atoms | Kept one site | Median from a site (Å) | U (Å²) | B (Å²) | Over 2 Å | Over 6 Å | Furthest (Å) | D (cm²/s) | Verdict |
| --- | --- | --- | --- | --- | --- | --- | --- | --- | --- | --- | --- |
| 300 | Si | 144 | 142 | 0.18 | 0.0189 ± 0.0002 | 1.49 ± 0.01 | 0 | 0 | 0.5 | not resolved | vibrates |
| 300 | Ni | 144 | 143 | 0.16 | 0.0195 ± 0.0002 | 1.54 ± 0.01 | 0 | 0 | 0.5 | not resolved | vibrates |
| 300 | In | 96 | 76 | 0.16 | 0.0337 ± 0.0008 | 2.66 ± 0.06 | 0 | 0 | 1.1 | not resolved | vibrates |
| 450 | Si | 144 | 108 | 0.36 | 0.0290 ± 0.0009 | 2.29 ± 0.07 | 0 | 0 | 0.6 | not resolved | vibrates |
| 450 | Ni | 144 | 114 | 0.33 | 0.0296 ± 0.0008 | 2.33 ± 0.07 | 0 | 0 | 1.9 | not resolved | vibrates |
| 450 | In | 96 | 50 | 0.30 | 0.0369 ± 0.0011 | 2.91 ± 0.09 | 8 | 0 | 4.2 | not resolved | changes place |
| 600 | Si | 144 | 0 | 1.45 | none | none | 0 | 0 | 0.7 | not given | order lost |
| 600 | Ni | 144 | 0 | 0.84 | none | none | 0 | 0 | 0.6 | not given | order lost |
| 600 | In | 96 | 0 | 1.25 | none | none | 23 | 0 | 5.7 | not given | order lost |
| 750 | Si | 144 | 0 | 0.80 | none | none | 66 | 0 | 3.5 | not given | order lost |
| 750 | Ni | 144 | 0 | 0.79 | none | none | 72 | 0 | 4.6 | not given | order lost |
| 750 | In | 96 | 1 | 0.86 | none | none | 57 | 7 | 10.1 | not given | order lost |
| 900 | Si | 144 | 0 | 1.57 | none | none | 67 | 1 | 6.4 | not given | order lost |
| 900 | Ni | 144 | 0 | 1.49 | none | none | 72 | 0 | 5.4 | not given | order lost |
| 900 | In | 96 | 0 | 1.33 | none | none | 75 | 26 | 12.8 | not given | order lost |

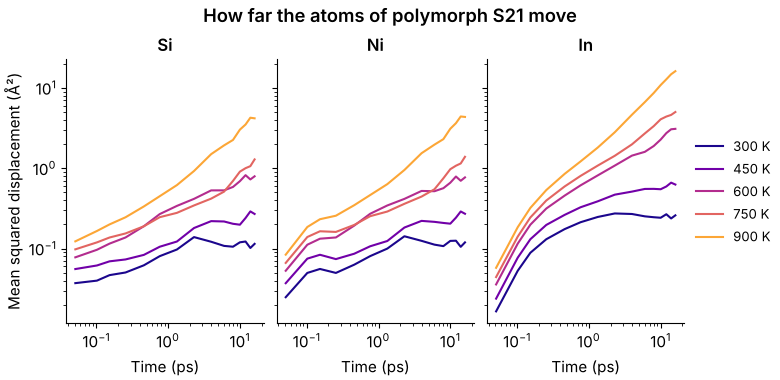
Each element's mean squared displacement against time in polymorph S21, with no defects put in. A level line is bounded motion, such as vibration or a group's turning, and one that keeps rising is hopping, diffusion or the sliding of layers or chains, or, in a run that lost its order, flow.

### Radial distributions

g(r) is the density of one element's atoms at a distance r from another's, over their mean density. It was gathered in the mean cell in steps of 0.05 Å, and is printed in steps of 0.1 Å from the first that isn't empty.

At 300 K:

| r (Å) | Si–Si | Si–Ni | Si–In | Ni–Ni | Ni–In | In–In |
| --- | --- | --- | --- | --- | --- | --- |
| 2.15 | 0 | 0.44 | 0 | 0 | 0 | 0 |
| 2.25 | 0 | 6.13 | 0 | 0.16 | 0 | 0 |
| 2.35 | 0.04 | 13.00 | 0 | 2.45 | 0.01 | 0 |
| 2.45 | 0.73 | 8.19 | 0 | 5.48 | 0.19 | 0 |
| 2.55 | 2.78 | 2.73 | 0.09 | 5.77 | 0.86 | 0 |
| 2.65 | 3.33 | 0.77 | 0.60 | 2.67 | 2.21 | 0.01 |
| 2.75 | 2.49 | 0.33 | 1.17 | 0.59 | 2.48 | 0.20 |
| 2.85 | 1.46 | 0.22 | 1.58 | 0.08 | 1.63 | 1.63 |
| 2.95 | 0.72 | 0.14 | 1.50 | 0.01 | 0.71 | 4.38 |
| 3.05 | 0.71 | 0.06 | 0.81 | 0 | 0.25 | 5.54 |
| 3.15 | 1.41 | 0.01 | 0.36 | 0 | 0.14 | 5.40 |
| 3.25 | 2.62 | 0.01 | 0.25 | 0.03 | 0.05 | 4.55 |
| 3.35 | 3.57 | 0 | 0.35 | 0.11 | 0.02 | 3.47 |
| 3.45 | 2.66 | 0.02 | 0.41 | 0.43 | 0.01 | 2.54 |
| 3.55 | 1.18 | 0.13 | 0.26 | 0.93 | 0 | 2.05 |
| 3.65 | 1.04 | 0.36 | 0.11 | 1.88 | 0 | 1.93 |
| 3.75 | 2.01 | 0.52 | 0.10 | 2.71 | 0 | 2.00 |
| 3.85 | 1.51 | 0.52 | 0.26 | 2.57 | 0 | 1.75 |
| 3.95 | 0.92 | 0.79 | 0.67 | 1.65 | 0 | 1.25 |
| 4.05 | 1.29 | 1.62 | 1.12 | 1.01 | 0.01 | 0.92 |
| 4.15 | 1.21 | 2.32 | 1.13 | 1.26 | 0.06 | 0.82 |
| 4.25 | 0.71 | 2.98 | 0.86 | 1.80 | 0.24 | 0.84 |
| 4.35 | 0.53 | 3.86 | 0.66 | 2.51 | 0.71 | 0.98 |
| 4.45 | 0.54 | 3.94 | 0.73 | 2.98 | 1.35 | 1.08 |
| 4.55 | 1.10 | 2.57 | 0.94 | 2.61 | 1.75 | 1.21 |
| 4.65 | 2.30 | 1.09 | 0.97 | 1.93 | 1.76 | 1.48 |

At 450 K:

| r (Å) | Si–Si | Si–Ni | Si–In | Ni–Ni | Ni–In | In–In |
| --- | --- | --- | --- | --- | --- | --- |
| 2.05 | 0 | 0.02 | 0 | 0 | 0 | 0 |
| 2.15 | 0 | 1.03 | 0 | 0.01 | 0 | 0 |
| 2.25 | 0.01 | 6.75 | 0 | 0.25 | 0 | 0 |
| 2.35 | 0.13 | 11.19 | 0 | 2.48 | 0.02 | 0 |
| 2.45 | 0.97 | 7.90 | 0.01 | 5.16 | 0.21 | 0 |
| 2.55 | 2.62 | 3.29 | 0.11 | 5.17 | 0.88 | 0 |
| 2.65 | 3.03 | 1.16 | 0.59 | 3.11 | 1.93 | 0.02 |
| 2.75 | 2.37 | 0.45 | 1.11 | 0.96 | 2.24 | 0.37 |
| 2.85 | 1.56 | 0.26 | 1.41 | 0.26 | 1.56 | 1.83 |
| 2.95 | 0.90 | 0.15 | 1.33 | 0.07 | 0.85 | 3.91 |
| 3.05 | 0.96 | 0.08 | 0.89 | 0.05 | 0.39 | 5.12 |
| 3.15 | 1.58 | 0.03 | 0.52 | 0.06 | 0.17 | 5.00 |
| 3.25 | 2.42 | 0.02 | 0.34 | 0.07 | 0.07 | 4.59 |
| 3.35 | 3.04 | 0.02 | 0.40 | 0.19 | 0.04 | 3.54 |
| 3.45 | 2.59 | 0.05 | 0.38 | 0.47 | 0.03 | 2.90 |
| 3.55 | 1.56 | 0.16 | 0.27 | 1.02 | 0.02 | 2.35 |
| 3.65 | 1.29 | 0.33 | 0.14 | 1.73 | 0.01 | 2.09 |
| 3.75 | 1.75 | 0.45 | 0.15 | 2.36 | 0.01 | 1.96 |
| 3.85 | 1.52 | 0.55 | 0.30 | 2.36 | 0.01 | 1.68 |
| 3.95 | 1.10 | 0.89 | 0.62 | 1.71 | 0.02 | 1.43 |
| 4.05 | 1.16 | 1.61 | 0.95 | 1.26 | 0.05 | 1.05 |
| 4.15 | 1.15 | 2.33 | 1.07 | 1.43 | 0.13 | 0.85 |
| 4.25 | 0.77 | 3.02 | 0.85 | 1.87 | 0.32 | 0.87 |
| 4.35 | 0.57 | 3.59 | 0.72 | 2.43 | 0.71 | 0.87 |
| 4.45 | 0.63 | 3.54 | 0.76 | 2.75 | 1.17 | 0.96 |
| 4.55 | 1.23 | 2.62 | 0.88 | 2.53 | 1.54 | 1.04 |
| 4.65 | 2.11 | 1.39 | 0.89 | 1.99 | 1.59 | 1.30 |

At 600 K:

| r (Å) | Si–Si | Si–Ni | Si–In | Ni–Ni | Ni–In | In–In |
| --- | --- | --- | --- | --- | --- | --- |
| 2.05 | 0 | 0.06 | 0 | 0 | 0 | 0 |
| 2.15 | 0 | 1.49 | 0 | 0.01 | 0 | 0 |
| 2.25 | 0.01 | 6.78 | 0 | 0.42 | 0 | 0 |
| 2.35 | 0.26 | 10.38 | 0 | 2.62 | 0.03 | 0 |
| 2.45 | 1.12 | 7.64 | 0.01 | 5.03 | 0.28 | 0 |
| 2.55 | 2.42 | 3.57 | 0.18 | 4.85 | 1.10 | 0 |
| 2.65 | 2.75 | 1.44 | 0.58 | 2.94 | 1.88 | 0.06 |
| 2.75 | 2.37 | 0.55 | 1.02 | 1.13 | 1.93 | 0.51 |
| 2.85 | 1.55 | 0.27 | 1.29 | 0.33 | 1.42 | 1.76 |
| 2.95 | 1.05 | 0.16 | 1.17 | 0.08 | 0.87 | 3.48 |
| 3.05 | 1.06 | 0.10 | 0.98 | 0.03 | 0.45 | 4.61 |
| 3.15 | 1.57 | 0.05 | 0.64 | 0.04 | 0.24 | 4.81 |
| 3.25 | 2.44 | 0.03 | 0.47 | 0.12 | 0.13 | 4.57 |
| 3.35 | 2.92 | 0.03 | 0.42 | 0.23 | 0.08 | 3.72 |
| 3.45 | 2.60 | 0.06 | 0.33 | 0.55 | 0.05 | 3.06 |
| 3.55 | 1.73 | 0.17 | 0.28 | 1.06 | 0.03 | 2.48 |
| 3.65 | 1.38 | 0.31 | 0.22 | 1.68 | 0.02 | 2.34 |
| 3.75 | 1.67 | 0.47 | 0.22 | 2.23 | 0.02 | 2.03 |
| 3.85 | 1.48 | 0.60 | 0.33 | 2.31 | 0.02 | 1.72 |
| 3.95 | 1.14 | 0.95 | 0.56 | 1.86 | 0.03 | 1.42 |
| 4.05 | 1.16 | 1.61 | 0.82 | 1.47 | 0.07 | 1.09 |
| 4.15 | 1.06 | 2.31 | 0.89 | 1.47 | 0.16 | 0.99 |
| 4.25 | 0.84 | 3.00 | 0.83 | 1.84 | 0.39 | 0.85 |
| 4.35 | 0.62 | 3.48 | 0.74 | 2.34 | 0.74 | 0.78 |
| 4.45 | 0.75 | 3.36 | 0.78 | 2.60 | 1.08 | 0.88 |
| 4.55 | 1.28 | 2.58 | 0.80 | 2.35 | 1.41 | 1.00 |
| 4.65 | 2.00 | 1.53 | 0.83 | 2.06 | 1.46 | 1.15 |

At 750 K:

| r (Å) | Si–Si | Si–Ni | Si–In | Ni–Ni | Ni–In | In–In |
| --- | --- | --- | --- | --- | --- | --- |
| 2.05 | 0 | 0.16 | 0 | 0 | 0 | 0 |
| 2.15 | 0 | 2.06 | 0 | 0.02 | 0 | 0 |
| 2.25 | 0.04 | 6.66 | 0 | 0.43 | 0 | 0 |
| 2.35 | 0.34 | 9.38 | 0 | 2.64 | 0.04 | 0 |
| 2.45 | 1.22 | 7.31 | 0.03 | 4.59 | 0.27 | 0 |
| 2.55 | 2.25 | 3.98 | 0.20 | 4.50 | 0.96 | 0.03 |
| 2.65 | 2.63 | 1.86 | 0.56 | 3.09 | 1.61 | 0.22 |
| 2.75 | 2.23 | 0.77 | 1.04 | 1.60 | 1.74 | 0.84 |
| 2.85 | 1.69 | 0.34 | 1.16 | 0.69 | 1.37 | 2.20 |
| 2.95 | 1.33 | 0.18 | 1.11 | 0.25 | 0.93 | 3.50 |
| 3.05 | 1.30 | 0.10 | 0.86 | 0.16 | 0.55 | 4.57 |
| 3.15 | 1.65 | 0.06 | 0.67 | 0.13 | 0.32 | 4.41 |
| 3.25 | 2.19 | 0.04 | 0.48 | 0.17 | 0.17 | 3.97 |
| 3.35 | 2.54 | 0.05 | 0.45 | 0.33 | 0.10 | 3.40 |
| 3.45 | 2.32 | 0.08 | 0.39 | 0.55 | 0.07 | 2.93 |
| 3.55 | 1.91 | 0.17 | 0.32 | 0.98 | 0.04 | 2.55 |
| 3.65 | 1.66 | 0.29 | 0.25 | 1.54 | 0.05 | 2.01 |
| 3.75 | 1.60 | 0.43 | 0.25 | 2.01 | 0.04 | 2.01 |
| 3.85 | 1.52 | 0.65 | 0.37 | 2.07 | 0.05 | 1.69 |
| 3.95 | 1.24 | 1.01 | 0.53 | 1.88 | 0.07 | 1.47 |
| 4.05 | 1.14 | 1.56 | 0.75 | 1.59 | 0.13 | 1.27 |
| 4.15 | 1.07 | 2.21 | 0.88 | 1.62 | 0.22 | 1.10 |
| 4.25 | 0.85 | 2.88 | 0.84 | 1.95 | 0.42 | 1.06 |
| 4.35 | 0.74 | 3.24 | 0.81 | 2.31 | 0.71 | 0.99 |
| 4.45 | 0.79 | 3.19 | 0.78 | 2.44 | 0.98 | 1.01 |
| 4.55 | 1.27 | 2.61 | 0.78 | 2.34 | 1.21 | 1.09 |
| 4.65 | 1.78 | 1.75 | 0.76 | 2.01 | 1.29 | 1.11 |
| 4.75 | 2.03 | 1.00 | 0.69 | 1.74 | 1.26 | 1.11 |

At 900 K:

| r (Å) | Si–Si | Si–Ni | Si–In | Ni–Ni | Ni–In | In–In |
| --- | --- | --- | --- | --- | --- | --- |
| 1.95 | 0 | 0.01 | 0 | 0 | 0 | 0 |
| 2.05 | 0 | 0.29 | 0 | 0 | 0 | 0 |
| 2.15 | 0 | 2.20 | 0 | 0.06 | 0 | 0 |
| 2.25 | 0.08 | 6.60 | 0 | 0.59 | 0 | 0 |
| 2.35 | 0.42 | 8.83 | 0 | 2.48 | 0.06 | 0 |
| 2.45 | 1.31 | 7.04 | 0.04 | 4.43 | 0.35 | 0 |
| 2.55 | 2.21 | 4.10 | 0.23 | 4.46 | 0.93 | 0.05 |
| 2.65 | 2.55 | 2.02 | 0.59 | 2.98 | 1.55 | 0.21 |
| 2.75 | 2.12 | 0.95 | 0.98 | 1.73 | 1.59 | 0.99 |
| 2.85 | 1.71 | 0.48 | 1.08 | 0.85 | 1.31 | 2.42 |
| 2.95 | 1.48 | 0.22 | 1.04 | 0.32 | 0.94 | 3.44 |
| 3.05 | 1.38 | 0.13 | 0.87 | 0.19 | 0.59 | 4.15 |
| 3.15 | 1.68 | 0.08 | 0.64 | 0.17 | 0.38 | 4.27 |
| 3.25 | 2.02 | 0.06 | 0.54 | 0.21 | 0.21 | 3.91 |
| 3.35 | 2.38 | 0.07 | 0.43 | 0.34 | 0.13 | 3.27 |
| 3.45 | 2.21 | 0.11 | 0.39 | 0.52 | 0.09 | 2.87 |
| 3.55 | 1.99 | 0.18 | 0.37 | 0.93 | 0.06 | 2.44 |
| 3.65 | 1.68 | 0.29 | 0.30 | 1.46 | 0.05 | 2.20 |
| 3.75 | 1.63 | 0.43 | 0.30 | 1.86 | 0.06 | 1.91 |
| 3.85 | 1.51 | 0.70 | 0.40 | 1.97 | 0.07 | 1.69 |
| 3.95 | 1.38 | 1.07 | 0.57 | 1.96 | 0.09 | 1.57 |
| 4.05 | 1.25 | 1.57 | 0.70 | 1.76 | 0.13 | 1.30 |
| 4.15 | 1.05 | 2.15 | 0.79 | 1.75 | 0.25 | 1.12 |
| 4.25 | 0.82 | 2.79 | 0.82 | 1.92 | 0.43 | 1.07 |
| 4.35 | 0.77 | 3.06 | 0.81 | 2.26 | 0.67 | 1.00 |
| 4.45 | 0.83 | 3.00 | 0.76 | 2.28 | 0.93 | 0.94 |
| 4.55 | 1.22 | 2.55 | 0.76 | 2.25 | 1.15 | 1.15 |
| 4.65 | 1.71 | 1.83 | 0.76 | 2.03 | 1.22 | 1.08 |
| 4.75 | 1.91 | 1.18 | 0.68 | 1.80 | 1.21 | 1.17 |

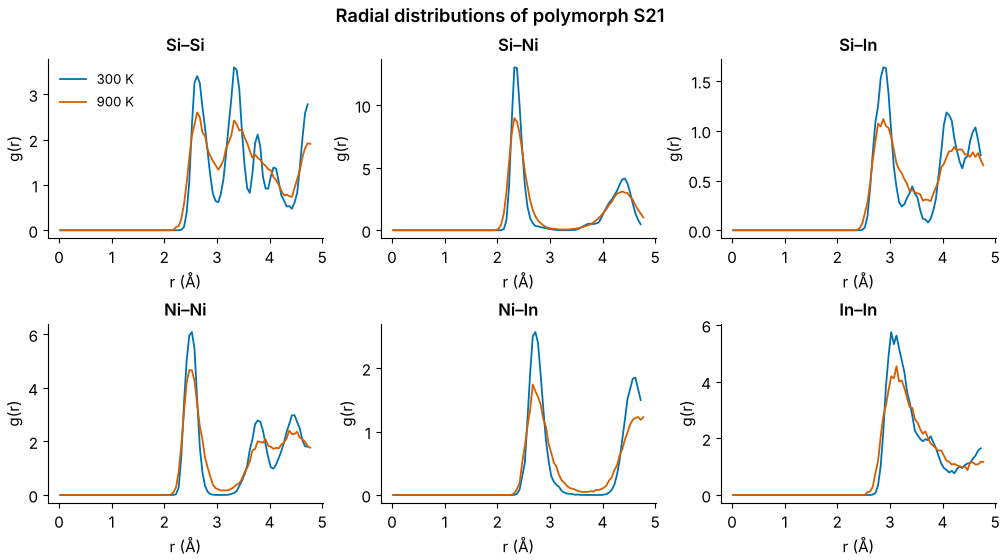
The radial distribution of each pair of elements in polymorph S21, at 300 and 900 K.

The number of neighbours is the integral of 4πr²ρ g(r) out to the minimum after the first peak, on the finer steps. A peak under 0.8 doesn't count, and a pair is left out unless g(r), smoothed, then falls to under 1 and under 0.6 of the peak within the range gathered.

| T (K) | Pair | Peak (Å) | Height | Minimum (Å) | Of the second round the first | Of the first round the second |
| --- | --- | --- | --- | --- | --- | --- |
| 300 | Si–Si | 2.62 | 3.4 | 3.05 | 2.63 | 2.63 |
| 450 | Si–Si | 2.62 | 3.1 | 3.00 | 2.53 | 2.53 |
| 300 | Si–Ni | 2.33 | 13.0 | 3.30 | 5.63 | 5.63 |
| 450 | Si–Ni | 2.38 | 11.2 | 3.30 | 5.64 | 5.64 |
| 600 | Si–Ni | 2.33 | 10.5 | 3.30 | 5.62 | 5.62 |
| 750 | Si–Ni | 2.38 | 9.4 | 3.30 | 5.65 | 5.65 |
| 900 | Si–Ni | 2.33 | 9.0 | 3.30 | 5.63 | 5.63 |
| 300 | Si–In | 2.88 | 1.6 | 3.75 | 1.38 | 2.06 |
| 450 | Si–In | 2.88 | 1.6 | 3.70 | 1.37 | 2.05 |
| 600 | Si–In | 2.88 | 1.3 | 3.70 | 1.38 | 2.08 |
| 750 | Si–In | 2.88 | 1.2 | 3.70 | 1.37 | 2.05 |
| 900 | Si–In | 2.88 | 1.1 | 3.75 | 1.40 | 2.10 |
| 300 | Ni–Ni | 2.53 | 6.1 | 3.10 | 3.33 | 3.33 |
| 450 | Ni–Ni | 2.53 | 5.5 | 3.10 | 3.40 | 3.40 |
| 600 | Ni–Ni | 2.48 | 5.6 | 3.10 | 3.34 | 3.34 |
| 750 | Ni–Ni | 2.48 | 4.9 | 3.15 | 3.48 | 3.48 |
| 900 | Ni–Ni | 2.48 | 4.7 | 3.15 | 3.49 | 3.49 |
| 300 | Ni–In | 2.73 | 2.6 | 3.90 | 1.33 | 2.00 |
| 450 | Ni–In | 2.73 | 2.4 | 3.75 | 1.31 | 1.97 |
| 600 | Ni–In | 2.68 | 2.1 | 3.75 | 1.32 | 1.98 |
| 750 | Ni–In | 2.73 | 1.9 | 3.75 | 1.28 | 1.92 |
| 900 | Ni–In | 2.68 | 1.7 | 3.70 | 1.28 | 1.92 |
| 300 | In–In | 3.03 | 5.8 | 4.20 | 8.78 | 8.78 |
| 450 | In–In | 3.08 | 5.3 | 4.25 | 8.97 | 8.97 |
| 600 | In–In | 3.08 | 4.9 | 4.35 | 9.24 | 9.24 |
| 900 | In–In | 3.12 | 4.5 | 4.45 | 9.33 | 9.33 |

### Vibrational spectra

Each element's spectrum is the power of the Fourier transform of its velocities, in overlapping windows of 4 ps, with the frequencies corrected for the time step. For comparison the 1152 harmonic modes of the same box were found at 0 K by finite displacements, up to 13.0 THz, and none is imaginary beyond 0.3i THz. The difference between the two is from expansion and anharmonic motion.

The spectrum of Si in 1/THz, smoothed by a Gaussian of σ = 0.15 THz, up to 14.9 THz and without the empty rows:

| THz | Harmonic | 300 K | 450 K | 600 K | 750 K | 900 K |
| --- | --- | --- | --- | --- | --- | --- |
| 0.12 | 0.004 | 0.003 | 0.002 | 0.003 | 0.002 | 0.003 |
| 0.38 | 0.003 | 0.004 | 0.004 | 0.004 | 0.004 | 0.004 |
| 0.62 | 0.005 | 0.005 | 0.006 | 0.005 | 0.005 | 0.006 |
| 0.88 | 0.005 | 0.005 | 0.005 | 0.005 | 0.006 | 0.007 |
| 1.12 | 0.004 | 0.005 | 0.005 | 0.006 | 0.007 | 0.008 |
| 1.38 | 0.005 | 0.007 | 0.008 | 0.009 | 0.010 | 0.011 |
| 1.62 | 0.009 | 0.011 | 0.012 | 0.013 | 0.014 | 0.015 |
| 1.88 | 0.016 | 0.015 | 0.017 | 0.018 | 0.019 | 0.020 |
| 2.12 | 0.021 | 0.021 | 0.022 | 0.024 | 0.023 | 0.026 |
| 2.38 | 0.023 | 0.027 | 0.025 | 0.030 | 0.030 | 0.032 |
| 2.62 | 0.026 | 0.030 | 0.028 | 0.035 | 0.035 | 0.037 |
| 2.88 | 0.025 | 0.032 | 0.033 | 0.038 | 0.040 | 0.043 |
| 3.12 | 0.032 | 0.037 | 0.041 | 0.043 | 0.046 | 0.049 |
| 3.38 | 0.038 | 0.044 | 0.047 | 0.048 | 0.049 | 0.051 |
| 3.62 | 0.045 | 0.047 | 0.047 | 0.049 | 0.050 | 0.049 |
| 3.88 | 0.043 | 0.044 | 0.044 | 0.047 | 0.050 | 0.049 |
| 4.12 | 0.038 | 0.040 | 0.045 | 0.047 | 0.051 | 0.054 |
| 4.38 | 0.031 | 0.041 | 0.051 | 0.052 | 0.058 | 0.062 |
| 4.62 | 0.038 | 0.048 | 0.059 | 0.058 | 0.066 | 0.066 |
| 4.88 | 0.051 | 0.054 | 0.065 | 0.062 | 0.067 | 0.068 |
| 5.12 | 0.053 | 0.058 | 0.068 | 0.065 | 0.070 | 0.075 |
| 5.38 | 0.047 | 0.066 | 0.071 | 0.071 | 0.074 | 0.082 |
| 5.62 | 0.063 | 0.077 | 0.078 | 0.077 | 0.081 | 0.087 |
| 5.88 | 0.093 | 0.084 | 0.086 | 0.084 | 0.092 | 0.094 |
| 6.12 | 0.083 | 0.087 | 0.096 | 0.096 | 0.105 | 0.101 |
| 6.38 | 0.072 | 0.098 | 0.109 | 0.109 | 0.111 | 0.108 |
| 6.62 | 0.108 | 0.111 | 0.116 | 0.115 | 0.113 | 0.113 |
| 6.88 | 0.100 | 0.119 | 0.120 | 0.116 | 0.115 | 0.116 |
| 7.12 | 0.135 | 0.119 | 0.120 | 0.117 | 0.116 | 0.119 |
| 7.38 | 0.145 | 0.113 | 0.117 | 0.119 | 0.120 | 0.121 |
| 7.62 | 0.120 | 0.110 | 0.117 | 0.118 | 0.123 | 0.122 |
| 7.88 | 0.109 | 0.110 | 0.116 | 0.122 | 0.121 | 0.122 |
| 8.12 | 0.078 | 0.121 | 0.119 | 0.128 | 0.117 | 0.121 |
| 8.38 | 0.148 | 0.131 | 0.119 | 0.126 | 0.117 | 0.123 |
| 8.62 | 0.161 | 0.129 | 0.115 | 0.125 | 0.122 | 0.127 |
| 8.88 | 0.112 | 0.125 | 0.119 | 0.130 | 0.129 | 0.126 |
| 9.12 | 0.133 | 0.132 | 0.128 | 0.136 | 0.134 | 0.128 |
| 9.38 | 0.118 | 0.144 | 0.140 | 0.136 | 0.134 | 0.130 |
| 9.62 | 0.153 | 0.147 | 0.144 | 0.133 | 0.132 | 0.128 |
| 9.88 | 0.134 | 0.145 | 0.139 | 0.133 | 0.128 | 0.126 |
| 10.12 | 0.159 | 0.135 | 0.134 | 0.132 | 0.128 | 0.127 |
| 10.38 | 0.129 | 0.131 | 0.136 | 0.138 | 0.131 | 0.125 |
| 10.62 | 0.117 | 0.154 | 0.145 | 0.145 | 0.125 | 0.114 |
| 10.88 | 0.166 | 0.175 | 0.142 | 0.129 | 0.107 | 0.097 |
| 11.12 | 0.263 | 0.146 | 0.114 | 0.097 | 0.085 | 0.081 |
| 11.38 | 0.156 | 0.090 | 0.081 | 0.072 | 0.069 | 0.070 |
| 11.62 | 0.046 | 0.059 | 0.062 | 0.059 | 0.061 | 0.062 |
| 11.88 | 0.056 | 0.058 | 0.058 | 0.052 | 0.055 | 0.054 |
| 12.12 | 0.060 | 0.061 | 0.058 | 0.050 | 0.051 | 0.049 |
| 12.38 | 0.121 | 0.058 | 0.053 | 0.047 | 0.049 | 0.045 |
| 12.62 | 0.058 | 0.049 | 0.046 | 0.043 | 0.042 | 0.037 |
| 12.88 | 0.021 | 0.035 | 0.036 | 0.037 | 0.033 | 0.030 |
| 13.12 | 0.017 | 0.022 | 0.026 | 0.027 | 0.026 | 0.024 |
| 13.38 | 0.001 | 0.014 | 0.018 | 0.019 | 0.020 | 0.019 |
| 13.62 | 0.000 | 0.009 | 0.012 | 0.014 | 0.016 | 0.016 |
| 13.88 | 0.000 | 0.006 | 0.009 | 0.011 | 0.013 | 0.013 |
| 14.12 | 0.000 | 0.005 | 0.007 | 0.009 | 0.011 | 0.011 |
| 14.38 | 0.000 | 0.004 | 0.006 | 0.007 | 0.009 | 0.010 |
| 14.62 | 0.000 | 0.004 | 0.005 | 0.006 | 0.007 | 0.009 |
| 14.88 | 0.000 | 0.003 | 0.004 | 0.005 | 0.006 | 0.007 |

The spectrum of Ni in 1/THz, smoothed by a Gaussian of σ = 0.15 THz, up to 14.9 THz and without the empty rows:

| THz | Harmonic | 300 K | 450 K | 600 K | 750 K | 900 K |
| --- | --- | --- | --- | --- | --- | --- |
| 0.12 | 0.008 | 0.005 | 0.004 | 0.006 | 0.005 | 0.007 |
| 0.38 | 0.007 | 0.008 | 0.008 | 0.008 | 0.008 | 0.009 |
| 0.62 | 0.009 | 0.010 | 0.011 | 0.010 | 0.011 | 0.013 |
| 0.88 | 0.010 | 0.010 | 0.010 | 0.011 | 0.013 | 0.015 |
| 1.12 | 0.008 | 0.011 | 0.011 | 0.014 | 0.017 | 0.020 |
| 1.38 | 0.014 | 0.018 | 0.020 | 0.022 | 0.026 | 0.028 |
| 1.62 | 0.027 | 0.030 | 0.035 | 0.034 | 0.041 | 0.042 |
| 1.88 | 0.054 | 0.045 | 0.053 | 0.052 | 0.058 | 0.062 |
| 2.12 | 0.068 | 0.067 | 0.073 | 0.075 | 0.081 | 0.086 |
| 2.38 | 0.079 | 0.092 | 0.088 | 0.099 | 0.106 | 0.109 |
| 2.62 | 0.096 | 0.106 | 0.101 | 0.116 | 0.124 | 0.128 |
| 2.88 | 0.086 | 0.113 | 0.120 | 0.127 | 0.142 | 0.151 |
| 3.12 | 0.104 | 0.139 | 0.152 | 0.153 | 0.169 | 0.182 |
| 3.38 | 0.158 | 0.183 | 0.190 | 0.187 | 0.186 | 0.193 |
| 3.62 | 0.215 | 0.208 | 0.202 | 0.195 | 0.184 | 0.176 |
| 3.88 | 0.219 | 0.192 | 0.181 | 0.176 | 0.175 | 0.160 |
| 4.12 | 0.169 | 0.163 | 0.160 | 0.155 | 0.161 | 0.155 |
| 4.38 | 0.131 | 0.146 | 0.153 | 0.145 | 0.152 | 0.154 |
| 4.62 | 0.153 | 0.138 | 0.147 | 0.143 | 0.151 | 0.150 |
| 4.88 | 0.140 | 0.131 | 0.143 | 0.146 | 0.152 | 0.146 |
| 5.12 | 0.128 | 0.134 | 0.150 | 0.149 | 0.152 | 0.147 |
| 5.38 | 0.124 | 0.146 | 0.158 | 0.149 | 0.145 | 0.141 |
| 5.62 | 0.156 | 0.150 | 0.147 | 0.136 | 0.131 | 0.131 |
| 5.88 | 0.168 | 0.137 | 0.125 | 0.119 | 0.120 | 0.125 |
| 6.12 | 0.121 | 0.117 | 0.115 | 0.115 | 0.116 | 0.124 |
| 6.38 | 0.090 | 0.113 | 0.117 | 0.118 | 0.114 | 0.119 |
| 6.62 | 0.125 | 0.115 | 0.115 | 0.119 | 0.113 | 0.111 |
| 6.88 | 0.102 | 0.115 | 0.111 | 0.113 | 0.108 | 0.102 |
| 7.12 | 0.121 | 0.112 | 0.106 | 0.106 | 0.097 | 0.094 |
| 7.38 | 0.126 | 0.100 | 0.099 | 0.097 | 0.091 | 0.085 |
| 7.62 | 0.096 | 0.091 | 0.089 | 0.085 | 0.083 | 0.077 |
| 7.88 | 0.100 | 0.080 | 0.077 | 0.076 | 0.074 | 0.072 |
| 8.12 | 0.061 | 0.072 | 0.070 | 0.073 | 0.067 | 0.066 |
| 8.38 | 0.074 | 0.073 | 0.067 | 0.070 | 0.059 | 0.057 |
| 8.62 | 0.070 | 0.072 | 0.060 | 0.062 | 0.052 | 0.050 |
| 8.88 | 0.073 | 0.059 | 0.049 | 0.053 | 0.046 | 0.045 |
| 9.12 | 0.064 | 0.048 | 0.044 | 0.048 | 0.043 | 0.042 |
| 9.38 | 0.038 | 0.045 | 0.041 | 0.043 | 0.041 | 0.040 |
| 9.62 | 0.046 | 0.041 | 0.039 | 0.040 | 0.040 | 0.039 |
| 9.88 | 0.031 | 0.038 | 0.038 | 0.038 | 0.038 | 0.037 |
| 10.12 | 0.033 | 0.040 | 0.037 | 0.037 | 0.036 | 0.036 |
| 10.38 | 0.039 | 0.038 | 0.034 | 0.036 | 0.034 | 0.035 |
| 10.62 | 0.033 | 0.036 | 0.033 | 0.035 | 0.033 | 0.033 |
| 10.88 | 0.031 | 0.036 | 0.034 | 0.034 | 0.031 | 0.029 |
| 11.12 | 0.044 | 0.032 | 0.033 | 0.029 | 0.025 | 0.023 |
| 11.38 | 0.028 | 0.026 | 0.025 | 0.022 | 0.019 | 0.019 |
| 11.62 | 0.025 | 0.018 | 0.017 | 0.016 | 0.016 | 0.016 |
| 11.88 | 0.017 | 0.014 | 0.013 | 0.013 | 0.014 | 0.014 |
| 12.12 | 0.012 | 0.013 | 0.013 | 0.012 | 0.013 | 0.013 |
| 12.38 | 0.017 | 0.013 | 0.013 | 0.011 | 0.012 | 0.012 |
| 12.62 | 0.010 | 0.013 | 0.013 | 0.012 | 0.011 | 0.010 |
| 12.88 | 0.018 | 0.012 | 0.011 | 0.011 | 0.009 | 0.008 |
| 13.12 | 0.016 | 0.008 | 0.008 | 0.008 | 0.007 | 0.007 |
| 13.38 | 0.001 | 0.005 | 0.005 | 0.005 | 0.005 | 0.005 |
| 13.62 | 0.000 | 0.003 | 0.003 | 0.004 | 0.004 | 0.004 |
| 13.88 | 0.000 | 0.002 | 0.002 | 0.003 | 0.003 | 0.004 |
| 14.12 | 0.000 | 0.001 | 0.002 | 0.002 | 0.003 | 0.003 |
| 14.38 | 0.000 | 0.001 | 0.002 | 0.002 | 0.002 | 0.003 |
| 14.62 | 0.000 | 0.001 | 0.001 | 0.002 | 0.002 | 0.002 |
| 14.88 | 0.000 | 0.001 | 0.001 | 0.002 | 0.002 | 0.002 |

The spectrum of In in 1/THz, smoothed by a Gaussian of σ = 0.15 THz, up to 14.9 THz and without the empty rows:

| THz | Harmonic | 300 K | 450 K | 600 K | 750 K | 900 K |
| --- | --- | --- | --- | --- | --- | --- |
| 0.12 | 0.036 | 0.036 | 0.037 | 0.060 | 0.068 | 0.101 |
| 0.38 | 0.054 | 0.070 | 0.073 | 0.091 | 0.108 | 0.129 |
| 0.62 | 0.097 | 0.114 | 0.124 | 0.141 | 0.157 | 0.170 |
| 0.88 | 0.141 | 0.160 | 0.174 | 0.191 | 0.206 | 0.208 |
| 1.12 | 0.159 | 0.200 | 0.201 | 0.222 | 0.241 | 0.230 |
| 1.38 | 0.209 | 0.229 | 0.236 | 0.248 | 0.258 | 0.248 |
| 1.62 | 0.235 | 0.269 | 0.283 | 0.289 | 0.283 | 0.275 |
| 1.88 | 0.310 | 0.306 | 0.314 | 0.311 | 0.297 | 0.292 |
| 2.12 | 0.316 | 0.288 | 0.299 | 0.291 | 0.279 | 0.278 |
| 2.38 | 0.247 | 0.247 | 0.254 | 0.258 | 0.255 | 0.249 |
| 2.62 | 0.231 | 0.234 | 0.230 | 0.241 | 0.240 | 0.235 |
| 2.88 | 0.227 | 0.244 | 0.233 | 0.242 | 0.238 | 0.237 |
| 3.12 | 0.258 | 0.264 | 0.252 | 0.248 | 0.242 | 0.238 |
| 3.38 | 0.276 | 0.283 | 0.263 | 0.240 | 0.222 | 0.213 |
| 3.62 | 0.307 | 0.252 | 0.233 | 0.199 | 0.180 | 0.171 |
| 3.88 | 0.239 | 0.190 | 0.182 | 0.153 | 0.148 | 0.139 |
| 4.12 | 0.171 | 0.151 | 0.145 | 0.124 | 0.118 | 0.111 |
| 4.38 | 0.149 | 0.113 | 0.110 | 0.093 | 0.087 | 0.081 |
| 4.62 | 0.100 | 0.069 | 0.070 | 0.061 | 0.062 | 0.059 |
| 4.88 | 0.039 | 0.042 | 0.045 | 0.041 | 0.046 | 0.045 |
| 5.12 | 0.021 | 0.032 | 0.034 | 0.033 | 0.038 | 0.036 |
| 5.38 | 0.021 | 0.029 | 0.027 | 0.029 | 0.030 | 0.030 |
| 5.62 | 0.024 | 0.026 | 0.023 | 0.024 | 0.024 | 0.025 |
| 5.88 | 0.021 | 0.021 | 0.019 | 0.020 | 0.020 | 0.022 |
| 6.12 | 0.013 | 0.017 | 0.017 | 0.017 | 0.018 | 0.019 |
| 6.38 | 0.008 | 0.015 | 0.016 | 0.015 | 0.016 | 0.017 |
| 6.62 | 0.013 | 0.013 | 0.014 | 0.013 | 0.013 | 0.014 |
| 6.88 | 0.008 | 0.011 | 0.012 | 0.011 | 0.011 | 0.012 |
| 7.12 | 0.011 | 0.010 | 0.010 | 0.010 | 0.009 | 0.010 |
| 7.38 | 0.009 | 0.008 | 0.009 | 0.008 | 0.008 | 0.008 |
| 7.62 | 0.008 | 0.006 | 0.007 | 0.006 | 0.006 | 0.006 |
| 7.88 | 0.004 | 0.004 | 0.005 | 0.005 | 0.005 | 0.005 |
| 8.12 | 0.002 | 0.004 | 0.004 | 0.004 | 0.004 | 0.004 |
| 8.38 | 0.003 | 0.004 | 0.004 | 0.004 | 0.003 | 0.004 |
| 8.62 | 0.004 | 0.003 | 0.003 | 0.003 | 0.003 | 0.003 |
| 8.88 | 0.003 | 0.002 | 0.002 | 0.003 | 0.002 | 0.003 |
| 9.12 | 0.002 | 0.002 | 0.002 | 0.002 | 0.002 | 0.002 |
| 9.38 | 0.001 | 0.002 | 0.002 | 0.002 | 0.002 | 0.002 |
| 9.62 | 0.001 | 0.001 | 0.002 | 0.002 | 0.002 | 0.002 |
| 9.88 | 0.001 | 0.001 | 0.001 | 0.001 | 0.001 | 0.001 |
| 10.12 | 0.001 | 0.001 | 0.001 | 0.001 | 0.001 | 0.001 |
| 10.38 | 0.001 | 0.001 | 0.001 | 0.001 | 0.001 | 0.001 |
| 10.62 | 0.000 | 0.001 | 0.001 | 0.001 | 0.001 | 0.001 |
| 10.88 | 0.001 | 0.001 | 0.001 | 0.001 | 0.001 | 0.001 |
| 11.12 | 0.002 | 0.001 | 0.001 | 0.001 | 0.001 | 0.001 |
| 11.38 | 0.001 | 0.001 | 0.001 | 0.001 | 0.001 | 0.001 |

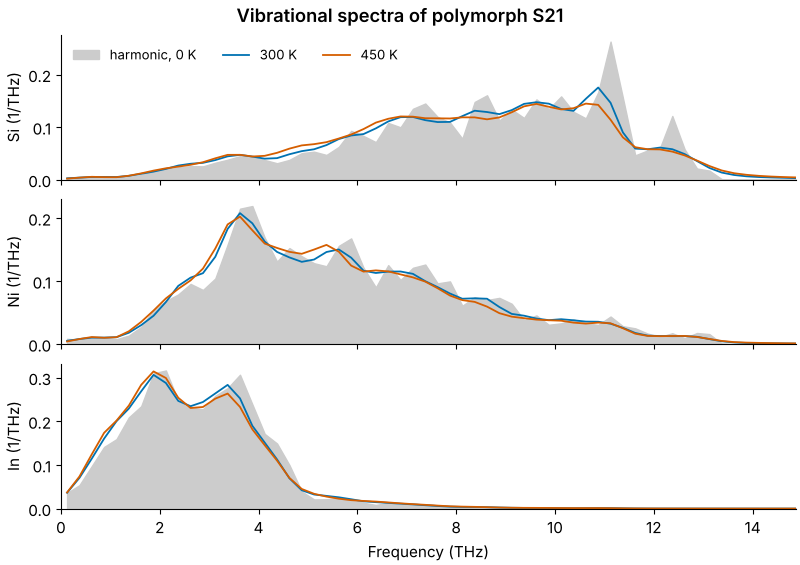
Each element's vibrational spectrum in polymorph S21, from its velocities at 300 and 450 K, over the harmonic spectrum of the same box at 0 K (grey). Each curve has an area of 1.

Each element's mean frequency is the first moment of its spectrum before smoothing, from 0.2 THz to a quarter above the highest harmonic mode. Broad tails count in it, so it can rise while the peaks fall. The table has it in THz, with the error from the scatter between parts of the run, and its change from the harmonic one.

| Element | Harmonic | 300 K | 450 K | 600 K | 750 K | 900 K |
| --- | --- | --- | --- | --- | --- | --- |
| Si | 8.48 | 8.32 ± 0.03 (−1.9%) | 8.21 ± 0.02 (−3.2%) | 8.15 ± 0.04 (−3.9%) | 8.06 ± 0.02 (−4.9%) | 7.98 ± 0.03 (−5.9%) |
| Ni | 5.81 | 5.72 ± 0.03 (−1.6%) | 5.64 ± 0.03 (−2.9%) | 5.63 ± 0.02 (−3.1%) | 5.51 ± 0.03 (−5.2%) | 5.47 ± 0.03 (−5.9%) |
| In | 2.79 | 2.72 ± 0.02 (−2.7%) | 2.69 ± 0.02 (−3.8%) | 2.60 ± 0.01 (−7.0%) | 2.55 ± 0.02 (−8.5%) | 2.53 ± 0.02 (−9.4%) |
